# Simulated properties of Al5N3P2O12, polymorph S2

The nominal charges in Al5N3P2O12 are Al +3, N +5, P -3 and O -2. A structure search gave the polymorphs and their orderings their names. “The learned potential” is the interatomic potential of that search. Our DFT code, like VASP, is a plane-wave DFT code. These logs supplement a report on the compound, whose other calculations supply the inputs that aren't derived here.

S2, an ordered state, as relaxed in r²SCAN+rVV10 with no U, in fractional coordinates:
P1; a 7.387, b 9.004, c 9.276, α 80.6, β 71.5, γ 71.7
Al 0.172 0.112 0.303
Al 0.714 0.267 0.030
Al 0.913 0.492 0.353
Al 0.427 0.176 0.963
Al 0.987 0.664 0.620
Al 0.615 0.916 0.132
Al 0.790 0.950 0.826
Al 0.911 0.598 0.996
Al 0.262 0.443 0.169
Al 0.569 0.960 0.646
P 0.103 0.335 0.792
P 0.758 0.068 0.323
P 0.207 0.905 0.601
P 0.558 0.579 0.237
N 0.425 0.588 0.810
N 0.677 0.302 0.673
N 0.223 0.815 0.031
N 0.134 0.935 0.011
N 0.795 0.304 0.566
N 0.580 0.589 0.791
O 0.387 0.873 0.662
O 0.122 0.318 0.299
O 0.666 0.511 0.360
O 0.707 0.510 0.083
O 0.619 0.089 0.485
O 0.736 0.929 0.263
O 0.897 0.301 0.869
O 0.019 0.541 0.801
O 0.370 0.055 0.139
O 0.372 0.526 0.267
O 0.534 0.055 0.807
O 0.707 0.220 0.223
O 0.789 0.831 0.679
O 0.247 0.017 0.460
O 0.027 0.565 0.146
O 0.793 0.798 0.977
O 0.701 0.082 0.984
O 0.195 0.296 0.932
O 0.973 0.038 0.323
O 0.460 0.345 0.028
O 0.190 0.750 0.567
O 0.020 0.987 0.722
O 0.951 0.574 0.489
O 0.510 0.755 0.224
Al has 4 or 5 O at 1.69–1.99 Å; P has 3 or 4 O at 1.51–1.78 Å; N–N contacts of 1.10 Å.
By those neighbours, the Al polyhedra share corners and edges with one another and form sheets; no two P share an anion. All the bonds between cations and anions together form isolated groups and a three-dimensional network.

A calculation below may use another cell or other axes, or relax the structure again.

## Charges and bonding of Al5N3P2O12 in polymorph S2

It is one ordered structure, in space group P1.

Bader's analysis divides space at the surfaces across which the electron density has no gradient, so that each nucleus has a basin. The basins were found in the density of all electrons, rebuilt from the projector-augmented waves, with the weights of Yu and Trinkle in critic2. The smooth valence density was then added up in them, since a grid can't resolve the cusps at the nuclei.

The cell has 44 atoms, and these vectors in Å, which fix the axes x, y and z and all fractional coordinates: a₁ = (7.3867, 0.0009, -0.0005); a₂ = (2.8225, 8.5505, 0.0004); a₃ = (2.9467, 0.6295, 8.7726). The density is that of r²SCAN+rVV10 in VASP at 600 eV, on a 3×2×2 mesh of k-points, and is tabulated on a grid of 128×160×160 points.

```
       N       E                     dE             d eps       ncg     rms          rms(c)
DAV:   1    -0.405523734222E+03   -0.40552E+03   -0.86722E+00  3440   0.178E+01    0.534E+00
DAV:   2    -0.405510088052E+03    0.13646E-01   -0.33896E-01  3648   0.302E+00    0.429E+00
DAV:   3    -0.405516867382E+03   -0.67793E-02   -0.21319E-01  3760   0.189E+00    0.898E-01
DAV:   4    -0.405503484319E+03    0.13383E-01   -0.63516E-02  3696   0.136E+00    0.541E-01
DAV:   5    -0.405503906897E+03   -0.42258E-03   -0.68336E-03  3632   0.375E-01    0.154E-01
DAV:   6    -0.405503785941E+03    0.12096E-03   -0.71556E-04  3752   0.221E-01    0.154E-01
DAV:   7    -0.405503770495E+03    0.15447E-04   -0.30963E-04  3792   0.924E-02    0.445E-02
DAV:   8    -0.405503761696E+03    0.87987E-05   -0.68312E-05  3048   0.814E-02
   1 F= -.40550376E+03 E0= -.40550376E+03  d E =-.106858E-19
```

This is critic2's table, with the atoms in order of atomic number. Volumes are in bohr³, each of 0.14818 Å³. The last column has the valence electrons in each basin, and the columns cp, ncp and mult, which label the sites, aren't used. Nor are Pop and Lap, the sums of the whole density and its Laplacian, which the cusps spoil.

```
* Integrated atomic properties
# Integrable properties 1 to 4
# Id   cp   ncp   Name  Z   mult     Volume            Pop             Lap          electrons
  1    1    1      N    7   --   1.01187867E+02  6.99795889E+00 -6.26767223E-03  5.00473442E+00
  2    2    2      N    7   --   9.56758926E+01  6.97384968E+00 -3.77620828E-02  4.97836721E+00
  3    3    3      N    7   --   1.07843676E+02  7.00789201E+00 -1.72567493E-02  5.01303494E+00
  4    4    4      N    7   --   9.77101824E+01  7.01113043E+00 -9.73875786E-02  5.01031964E+00
  5    5    5      N    7   --   9.36840430E+01  7.05588647E+00  4.40667238E-02  5.06613566E+00
  6    6    6      N    7   --   9.68016589E+01  7.01000111E+00  2.48117137E-01  5.01514660E+00
  7    7    7      O    8   --   1.16338184E+02  9.60899874E+00 -1.05425694E-01  7.58933699E+00
  8    8    8      O    8   --   1.22037873E+02  9.68814459E+00 -4.10260964E-01  7.65795769E+00
  9    9    9      O    8   --   1.24286174E+02  9.59020422E+00 -1.27294708E+00  7.57284184E+00
  10   10   10     O    8   --   9.65125505E+01  9.61067175E+00 -4.54007312E-01  7.60546002E+00
  11   11   11     O    8   --   1.21848052E+02  9.59415253E+00 -1.99936683E-01  7.58180335E+00
  12   12   12     O    8   --   1.17433943E+02  9.62028649E+00  6.91002056E-01  7.58781447E+00
  13   13   13     O    8   --   1.02592791E+02  9.64548025E+00 -1.20492341E-01  7.57830697E+00
  14   14   14     O    8   --   1.06376874E+02  9.60910781E+00 -1.51379788E-01  7.59878372E+00
  15   15   15     O    8   --   1.05193170E+02  9.69034350E+00 -6.03746700E-02  7.65405426E+00
  16   16   16     O    8   --   1.23825772E+02  9.58662481E+00 -1.31570568E+00  7.57544153E+00
  17   17   17     O    8   --   1.08405505E+02  9.69161997E+00  1.34312518E-01  7.64807006E+00
  18   18   18     O    8   --   1.10218973E+02  9.60375191E+00 -5.57531772E-02  7.59018002E+00
  19   19   19     O    8   --   1.08116731E+02  9.70417014E+00 -4.17907327E-01  7.65512557E+00
  20   20   20     O    8   --   1.14446388E+02  9.59117229E+00  9.23358851E-02  7.58540288E+00
  21   21   21     O    8   --   1.17423736E+02  9.66930666E+00  3.65504914E-01  7.65503432E+00
  22   22   22     O    8   --   1.08762771E+02  9.67478847E+00 -9.83927116E-02  7.65499904E+00
  23   23   23     O    8   --   8.76526106E+01  9.70605953E+00  2.50893067E-01  7.67019866E+00
  24   24   24     O    8   --   1.09205125E+02  9.61459048E+00 -2.61111213E-01  7.58355872E+00
  25   25   25     O    8   --   1.17756101E+02  9.60784632E+00 -1.49816138E+00  7.59124710E+00
  26   26   26     O    8   --   9.85873902E+01  9.68598626E+00 -3.63893875E-02  7.65127915E+00
  27   27   27     O    8   --   1.26707120E+02  9.61257732E+00 -3.88910924E-01  7.57883882E+00
  28   28   28     O    8   --   1.09204838E+02  9.58848449E+00  2.53056004E-01  7.58028711E+00
  29   29   29     O    8   --   1.49566515E+02  9.67144632E+00  3.65980608E-01  7.61267056E+00
  30   30   30     O    8   --   1.10264383E+02  9.61501588E+00 -2.08593910E-01  7.57162661E+00
  31   31   31     Al   13  --   2.47255702E+01  1.04230107E+01 -5.78371689E-02  4.91875427E-01
  32   32   32     Al   13  --   2.41982771E+01  1.04243178E+01  5.64161213E-01  4.86454697E-01
  33   33   33     Al   13  --   2.57395864E+01  1.03480016E+01  1.05269598E+00  5.00986391E-01
  34   34   34     Al   13  --   2.34650366E+01  1.05074283E+01  2.55969292E-01  4.89522865E-01
  35   35   35     Al   13  --   2.65256641E+01  1.03595773E+01 -4.19829577E-01  4.97019029E-01
  36   36   36     Al   13  --   2.33330563E+01  1.03720825E+01  8.19985276E-02  4.81702845E-01
  37   37   37     Al   13  --   2.30948898E+01  1.07005814E+01  6.34597012E-02  4.91993299E-01
  38   38   38     Al   13  --   2.63354748E+01  1.03054476E+01 -2.48102741E-01  5.02116265E-01
  39   39   39     Al   13  --   2.55795384E+01  1.04367559E+01  5.96152049E-02  5.04951426E-01
  40   40   40     Al   13  --   2.53067518E+01  1.03642184E+01 -5.34451834E-01  5.01322642E-01
  41   41   41     P    15  --   1.26693793E+02  1.26053196E+01  2.74280886E-01  2.72911806E+00
  42   42   42     P    15  --   1.91887421E+01  1.13306296E+01  1.39776828E+00  1.19179856E+00
  43   43   43     P    15  --   1.96223292E+01  1.10686060E+01  1.14577907E+00  1.19667680E+00
  44   44   44     P    15  --   1.95556451E+01  1.10876287E+01  1.13364857E+00  1.21640393E+00
------------------------------------------------------------------------------------------------
  Sum                            3.73903125E+03  4.23671155E+02 -3.23541194E-12  2.24000000E+02
```

critic2 took 15.2 s, reading the grids included, with 16 threads (AMD EPYC).

The basins hold 224.000 of the cell's 224 valence electrons, and fill 554.07 of its 554.07 Å³. An atom's charge is the valence count that the calculation gives it, less the electrons N in its basin. Its radius is that of a sphere of the basin's volume.

| Site | Atoms | Fractional position | Valence | N | Charge (e) | Volume (Å³) | Radius (Å) |
| --- | --- | --- | --- | --- | --- | --- | --- |
| Al1 | 1 | 0.172 0.112 0.303 | 3 | 0.492 | +2.508 | 3.66 | 0.96 |
| Al2 | 1 | 0.714 0.267 0.030 | 3 | 0.486 | +2.514 | 3.59 | 0.95 |
| Al3 | 1 | 0.913 0.492 0.353 | 3 | 0.501 | +2.499 | 3.81 | 0.97 |
| Al4 | 1 | 0.427 0.176 0.963 | 3 | 0.489 | +2.510 | 3.48 | 0.94 |
| Al5 | 1 | 0.987 0.664 0.620 | 3 | 0.497 | +2.503 | 3.93 | 0.98 |
| Al6 | 1 | 0.615 0.916 0.132 | 3 | 0.482 | +2.518 | 3.46 | 0.94 |
| Al7 | 1 | 0.790 0.950 0.826 | 3 | 0.492 | +2.508 | 3.42 | 0.93 |
| Al8 | 1 | 0.911 0.598 0.996 | 3 | 0.502 | +2.498 | 3.90 | 0.98 |
| Al9 | 1 | 0.262 0.443 0.169 | 3 | 0.505 | +2.495 | 3.79 | 0.97 |
| Al10 | 1 | 0.569 0.960 0.646 | 3 | 0.501 | +2.499 | 3.75 | 0.96 |
| P1 | 1 | 0.103 0.335 0.792 | 5 | 2.729 | +2.271 | 18.77 | 1.65 |
| P2 | 1 | 0.758 0.068 0.323 | 5 | 1.192 | +3.808 | 2.84 | 0.88 |
| P3 | 1 | 0.207 0.905 0.601 | 5 | 1.197 | +3.803 | 2.91 | 0.89 |
| P4 | 1 | 0.558 0.579 0.237 | 5 | 1.216 | +3.784 | 2.90 | 0.88 |
| N1 | 1 | 0.425 0.588 0.810 | 5 | 5.005 | -0.005 | 14.99 | 1.53 |
| N2 | 1 | 0.677 0.302 0.673 | 5 | 4.978 | +0.022 | 14.18 | 1.50 |
| N3 | 1 | 0.223 0.815 0.031 | 5 | 5.013 | -0.013 | 15.98 | 1.56 |
| N4 | 1 | 0.134 0.935 0.011 | 5 | 5.010 | -0.010 | 14.48 | 1.51 |
| N5 | 1 | 0.795 0.304 0.566 | 5 | 5.066 | -0.066 | 13.88 | 1.49 |
| N6 | 1 | 0.580 0.589 0.791 | 5 | 5.015 | -0.015 | 14.34 | 1.51 |
| O1 | 1 | 0.387 0.873 0.662 | 6 | 7.589 | -1.589 | 17.24 | 1.60 |
| O2 | 1 | 0.122 0.318 0.299 | 6 | 7.658 | -1.658 | 18.08 | 1.63 |
| O3 | 1 | 0.666 0.511 0.360 | 6 | 7.573 | -1.573 | 18.42 | 1.64 |
| O4 | 1 | 0.707 0.510 0.083 | 6 | 7.606 | -1.606 | 14.30 | 1.51 |
| O5 | 1 | 0.619 0.089 0.485 | 6 | 7.582 | -1.582 | 18.06 | 1.63 |
| O6 | 1 | 0.736 0.929 0.263 | 6 | 7.588 | -1.588 | 17.40 | 1.61 |
| O7 | 1 | 0.897 0.301 0.869 | 6 | 7.578 | -1.578 | 15.20 | 1.54 |
| O8 | 1 | 0.019 0.541 0.801 | 6 | 7.599 | -1.599 | 15.76 | 1.56 |
| O9 | 1 | 0.370 0.055 0.139 | 6 | 7.654 | -1.654 | 15.59 | 1.55 |
| O10 | 1 | 0.372 0.526 0.267 | 6 | 7.575 | -1.575 | 18.35 | 1.64 |
| O11 | 1 | 0.534 0.055 0.807 | 6 | 7.648 | -1.648 | 16.06 | 1.57 |
| O12 | 1 | 0.707 0.220 0.223 | 6 | 7.590 | -1.590 | 16.33 | 1.57 |
| O13 | 1 | 0.789 0.831 0.679 | 6 | 7.655 | -1.655 | 16.02 | 1.56 |
| O14 | 1 | 0.247 0.017 0.460 | 6 | 7.585 | -1.585 | 16.96 | 1.59 |
| O15 | 1 | 0.027 0.565 0.146 | 6 | 7.655 | -1.655 | 17.40 | 1.61 |
| O16 | 1 | 0.793 0.798 0.977 | 6 | 7.655 | -1.655 | 16.12 | 1.57 |
| O17 | 1 | 0.701 0.082 0.984 | 6 | 7.670 | -1.670 | 12.99 | 1.46 |
| O18 | 1 | 0.195 0.296 0.932 | 6 | 7.584 | -1.584 | 16.18 | 1.57 |
| O19 | 1 | 0.973 0.038 0.323 | 6 | 7.591 | -1.591 | 17.45 | 1.61 |
| O20 | 1 | 0.460 0.345 0.028 | 6 | 7.651 | -1.651 | 14.61 | 1.52 |
| O21 | 1 | 0.190 0.750 0.567 | 6 | 7.579 | -1.579 | 18.78 | 1.65 |
| O22 | 1 | 0.020 0.987 0.722 | 6 | 7.580 | -1.580 | 16.18 | 1.57 |
| O23 | 1 | 0.951 0.574 0.489 | 6 | 7.613 | -1.613 | 22.16 | 1.74 |
| O24 | 1 | 0.510 0.755 0.224 | 6 | 7.572 | -1.572 | 16.34 | 1.57 |

For an error bar the charges were found again in r²SCAN with lighter settings: 500 eV, a 2×1×1 mesh, a grid of 108×128×128 points and no rVV10.

```
* Integrated atomic properties
# Integrable properties 1 to 4
# Id   cp   ncp   Name  Z   mult     Volume            Pop             Lap          electrons
  1    1    1      N    7   --   1.01348192E+02  7.00570554E+00 -1.09131110E-02  5.00737755E+00
  2    2    2      N    7   --   9.56864501E+01  6.97772796E+00 -6.29940889E-01  4.97758998E+00
  3    3    3      N    7   --   1.08348012E+02  7.04636536E+00  1.07182955E-01  5.03405808E+00
  4    4    4      N    7   --   9.76459423E+01  6.96151342E+00 -2.53240670E-01  4.98918184E+00
  5    5    5      N    7   --   9.34874330E+01  7.06067173E+00  1.69989530E-01  5.06596345E+00
  6    6    6      N    7   --   9.69065693E+01  7.00415732E+00  2.32494801E-01  5.01255054E+00
  7    7    7      O    8   --   1.16558026E+02  9.58333289E+00  1.06642699E+00  7.58510913E+00
  8    8    8      O    8   --   1.21880709E+02  9.69164930E+00 -5.72590510E-01  7.65438913E+00
  9    9    9      O    8   --   1.23892066E+02  9.60500015E+00 -7.14534031E-01  7.56696229E+00
  10   10   10     O    8   --   9.62795959E+01  9.58142161E+00  8.69039244E-01  7.60040296E+00
  11   11   11     O    8   --   1.21682449E+02  9.62228559E+00 -2.93564953E-01  7.57558900E+00
  12   12   12     O    8   --   1.17160457E+02  9.60475256E+00 -7.26707480E-01  7.58283825E+00
  13   13   13     O    8   --   1.02787812E+02  9.57860067E+00  7.64203013E-01  7.57692029E+00
  14   14   14     O    8   --   1.06038087E+02  9.59764646E+00  2.82987453E-01  7.59670576E+00
  15   15   15     O    8   --   1.05053600E+02  9.77619584E+00  5.44612768E-02  7.65178764E+00
  16   16   16     O    8   --   1.24042912E+02  9.58481644E+00 -1.06839741E+00  7.57153906E+00
  17   17   17     O    8   --   1.08199246E+02  9.70561097E+00  6.69560470E-02  7.64541107E+00
  18   18   18     O    8   --   1.09824089E+02  9.58732076E+00  3.87499244E-01  7.58455058E+00
  19   19   19     O    8   --   1.07959327E+02  9.69030069E+00  2.72099135E-01  7.65253667E+00
  20   20   20     O    8   --   1.14118538E+02  9.64372938E+00  3.54884645E-01  7.57885005E+00
  21   21   21     O    8   --   1.17293313E+02  9.70753560E+00 -9.75316478E-02  7.65282213E+00
  22   22   22     O    8   --   1.08152982E+02  9.74257205E+00 -9.67228321E-02  7.65173278E+00
  23   23   23     O    8   --   8.74792150E+01  9.68424825E+00 -2.34268251E+00  7.66862723E+00
  24   24   24     O    8   --   1.09370462E+02  9.63816165E+00  8.37264318E-02  7.58110275E+00
  25   25   25     O    8   --   1.17960584E+02  9.61111446E+00 -3.39414309E+00  7.58815890E+00
  26   26   26     O    8   --   9.85433672E+01  9.66493898E+00 -4.20535103E-01  7.64859951E+00
  27   27   27     O    8   --   1.26708752E+02  9.57087357E+00 -3.15633410E+00  7.57407531E+00
  28   28   28     O    8   --   1.09167421E+02  9.56282060E+00 -4.68855245E-02  7.57554847E+00
  29   29   29     O    8   --   1.49121292E+02  9.59861036E+00 -1.38010673E+00  7.61204197E+00
  30   30   30     O    8   --   1.10173077E+02  9.56724872E+00 -4.28096098E-01  7.56619167E+00
  31   31   31     Al   13  --   2.49677559E+01  1.02633814E+01  1.48240344E+00  4.95695792E-01
  32   32   32     Al   13  --   2.43629019E+01  1.09439760E+01  7.78728809E-01  4.90087480E-01
  33   33   33     Al   13  --   2.60328726E+01  1.04526282E+01  1.61524449E+00  5.05458308E-01
  34   34   34     Al   13  --   2.36192274E+01  1.03220958E+01  1.77380816E-01  4.92736214E-01
  35   35   35     Al   13  --   2.66956045E+01  1.04098456E+01  3.64683170E-01  5.00313006E-01
  36   36   36     Al   13  --   2.35198639E+01  1.03343544E+01  2.09885571E-01  4.85156690E-01
  37   37   37     Al   13  --   2.33117784E+01  1.03431576E+01 -8.91980774E-01  4.95836209E-01
  38   38   38     Al   13  --   2.64552311E+01  1.01746276E+01  2.31568312E-01  5.04680970E-01
  39   39   39     Al   13  --   2.59175856E+01  1.03220560E+01  2.35931963E-01  5.10398146E-01
  40   40   40     Al   13  --   2.55640893E+01  1.03855842E+01  1.02818672E+00  5.05689016E-01
  41   41   41     P    15  --   1.26569869E+02  1.25640423E+01 -1.28424424E+00  2.73108428E+00
  42   42   42     P    15  --   1.94383537E+01  1.11516370E+01  3.08333926E+00  1.20807545E+00
  43   43   43     P    15  --   1.98778778E+01  1.15799741E+01  1.77693127E+00  1.21311072E+00
  44   44   44     P    15  --   1.98282556E+01  1.10675354E+01  2.11291712E+00  1.23246447E+00
------------------------------------------------------------------------------------------------
  Sum                            3.73903125E+03  4.23571825E+02 -2.94475555E-12  2.24000001E+02
```

critic2 took 4.6 s, reading the grids included, with 16 threads (AMD EPYC).

Then they were found with those settings in the hybrid HSE06.

```
       N       E                     dE             d eps       ncg     rms          rms(c)
DAV:   1    -0.403508853090E+03   -0.40351E+03   -0.36344E+00   544   0.789E+00    0.124E+01
DAV:   2    -0.403548681894E+03   -0.39829E-01   -0.36802E-01   800   0.264E+00    0.173E+01
DAV:   3    -0.403543995166E+03    0.46867E-02   -0.25802E-02   768   0.785E-01    0.136E+01
DAV:   4    -0.403542485490E+03    0.15097E-02   -0.57500E-03   752   0.346E-01    0.103E+01
DAV:   5    -0.403541573651E+03    0.91184E-03   -0.57386E-04   328   0.130E-01    0.771E+00
DAV:   6    -0.403541013289E+03    0.56036E-03   -0.45000E-04   304   0.120E-01    0.577E+00
DAV:   7    -0.403540713914E+03    0.29938E-03   -0.34615E-04   336   0.123E-01    0.430E+00
DAV:   8    -0.403540562169E+03    0.15175E-03   -0.30618E-04   304   0.101E-01    0.320E+00
DAV:   9    -0.403540491406E+03    0.70763E-04   -0.21583E-04   304   0.948E-02    0.238E+00
DAV:  10    -0.403540459718E+03    0.31688E-04   -0.16380E-04   304   0.761E-02    0.176E+00
DAV:  11    -0.403540448045E+03    0.11673E-04   -0.11072E-04   304   0.681E-02    0.130E+00
DAV:  12    -0.403540444624E+03    0.34208E-05   -0.77922E-05   304   0.516E-02    0.957E-01
DAV:  13    -0.403540444918E+03   -0.29371E-06   -0.49640E-05   304   0.469E-02    0.705E-01
DAV:  14    -0.403540446273E+03   -0.13550E-05   -0.34385E-05   304   0.324E-02
   1 F= -.40354045E+03 E0= -.40354045E+03  d E =-.425630E-19
```

```
* Integrated atomic properties
# Integrable properties 1 to 4
# Id   cp   ncp   Name  Z   mult     Volume            Pop             Lap          electrons
  1    1    1      N    7   --   1.01664978E+02  7.00460991E+00 -2.58961873E-02  5.00693051E+00
  2    2    2      N    7   --   9.58887585E+01  6.97359036E+00 -6.03987868E-01  4.97400659E+00
  3    3    3      N    7   --   1.08762191E+02  7.04322560E+00  1.00075711E-01  5.03135027E+00
  4    4    4      N    7   --   9.79667141E+01  6.96115931E+00 -2.37894509E-01  4.98912184E+00
  5    5    5      N    7   --   9.36006715E+01  7.05518327E+00  1.72002154E-01  5.06104125E+00
  6    6    6      N    7   --   9.71227471E+01  7.00162828E+00  2.22175259E-01  5.01061866E+00
  7    7    7      O    8   --   1.16319128E+02  9.57669009E+00  1.09843286E+00  7.57873535E+00
  8    8    8      O    8   --   1.21705916E+02  9.68465484E+00 -5.55457217E-01  7.64763694E+00
  9    9    9      O    8   --   1.23855119E+02  9.60040832E+00 -7.09147791E-01  7.56253009E+00
  10   10   10     O    8   --   9.61758614E+01  9.57607957E+00  1.00507577E+00  7.59480316E+00
  11   11   11     O    8   --   1.21659185E+02  9.61620035E+00 -2.80854038E-01  7.56965414E+00
  12   12   12     O    8   --   1.17235751E+02  9.59894410E+00 -6.73577202E-01  7.57706403E+00
  13   13   13     O    8   --   1.02773705E+02  9.57924091E+00  6.73100056E-01  7.57750477E+00
  14   14   14     O    8   --   1.05956728E+02  9.59617551E+00  2.89000065E-01  7.59508792E+00
  15   15   15     O    8   --   1.04763913E+02  9.76859407E+00  5.10983684E-02  7.64417759E+00
  16   16   16     O    8   --   1.24021439E+02  9.57877819E+00 -1.03899147E+00  7.56553821E+00
  17   17   17     O    8   --   1.08052109E+02  9.70122472E+00  4.18090475E-02  7.64116286E+00
  18   18   18     O    8   --   1.09803290E+02  9.58158775E+00  3.89677309E-01  7.57877754E+00
  19   19   19     O    8   --   1.07723347E+02  9.68389941E+00  2.57639308E-01  7.64648771E+00
  20   20   20     O    8   --   1.14035656E+02  9.63790298E+00  4.07706248E-01  7.57329889E+00
  21   21   21     O    8   --   1.17034434E+02  9.70098476E+00 -1.04223116E-01  7.64623960E+00
  22   22   22     O    8   --   1.07894789E+02  9.73505149E+00 -8.89884765E-02  7.64433589E+00
  23   23   23     O    8   --   8.73655265E+01  9.67881973E+00 -2.33458632E+00  7.66300189E+00
  24   24   24     O    8   --   1.09581989E+02  9.64075258E+00  1.23425960E-01  7.58342178E+00
  25   25   25     O    8   --   1.17972343E+02  9.60605623E+00 -3.38131213E+00  7.58315894E+00
  26   26   26     O    8   --   9.82843511E+01  9.65771780E+00 -4.14990572E-01  7.64141803E+00
  27   27   27     O    8   --   1.26589448E+02  9.56556992E+00 -3.13670124E+00  7.56902030E+00
  28   28   28     O    8   --   1.09117815E+02  9.55830328E+00 -2.77877190E-02  7.57118547E+00
  29   29   29     O    8   --   1.48929324E+02  9.59718400E+00 -1.34857293E+00  7.61087872E+00
  30   30   30     O    8   --   1.10095229E+02  9.56308268E+00 -4.48967176E-01  7.56194407E+00
  31   31   31     Al   13  --   2.50957741E+01  1.02730312E+01  1.46451301E+00  5.04850783E-01
  32   32   32     Al   13  --   2.44769302E+01  1.09538149E+01  6.31731540E-01  4.99447857E-01
  33   33   33     Al   13  --   2.61727432E+01  1.04626231E+01  1.59529812E+00  5.15042913E-01
  34   34   34     Al   13  --   2.37133102E+01  1.03323399E+01  1.92455265E-01  5.02453937E-01
  35   35   35     Al   13  --   2.68271040E+01  1.04195979E+01  3.62008029E-01  5.09657804E-01
  36   36   36     Al   13  --   2.36373596E+01  1.03447544E+01  1.87704936E-01  4.95017870E-01
  37   37   37     Al   13  --   2.34250900E+01  1.03536517E+01 -8.64042951E-01  5.05790040E-01
  38   38   38     Al   13  --   2.65821502E+01  1.01841273E+01  2.28555537E-01  5.13774863E-01
  39   39   39     Al   13  --   2.60424265E+01  1.03313552E+01  2.24971953E-01  5.19227913E-01
  40   40   40     Al   13  --   2.56914328E+01  1.03951648E+01  1.00798691E+00  5.14819256E-01
  41   41   41     P    15  --   1.25960715E+02  1.25567451E+01 -1.32006141E+00  2.72449847E+00
  42   42   42     P    15  --   1.95544622E+01  1.11663523E+01  3.03305118E+00  1.22254106E+00
  43   43   43     P    15  --   1.99771981E+01  1.15942879E+01  1.73902038E+00  1.22721587E+00
  44   44   44     P    15  --   1.99220940E+01  1.10807382E+01  2.09752536E+00  1.24552914E+00
------------------------------------------------------------------------------------------------
  Sum                            3.73903125E+03  4.23571884E+02 -9.04165631E-13  2.24000001E+02
```

The error bar is the root of the sum of the squares of the two changes in each element's mean. It covers the settings and the choice between these two functionals, and not the choice of how to divide space.

| Element | First run (e) | Lighter settings (e) | HSE06 (e) | ± |
| --- | --- | --- | --- | --- |
| Al | +2.505 | +2.501 | +2.492 | 0.010 |
| P | +3.417 | +3.404 | +3.395 | 0.015 |
| N | -0.015 | -0.014 | -0.012 | 0.002 |
| O | -1.610 | -1.606 | -1.601 | 0.006 |

Hirshfeld's rule divides space otherwise. It shares the density at each point among the atoms in proportion to their free, neutral densities, and usually gives smaller charges. Here it was applied to the smooth valence density of the first run.

```
* Integrated atomic properties
# Integrable properties 1 to 4
# Id   cp   ncp   Name  Z   mult     Volume            Pop             Lap          electrons
  1    1    1      N    7   --   9.28762949E+01  6.95044275E+00 -1.78885007E-01  4.95716418E+00
  2    2    2      N    7   --   8.75957523E+01  6.90758884E+00 -2.94094908E-01  4.91173912E+00
  3    3    3      N    7   --   9.45307959E+01  6.94214584E+00 -2.64206392E-01  4.94722772E+00
  4    4    4      N    7   --   8.88047237E+01  6.93324469E+00 -2.89081441E-01  4.93230887E+00
  5    5    5      N    7   --   8.41239360E+01  6.90400234E+00 -4.42785676E-01  4.91286509E+00
  6    6    6      N    7   --   8.75067365E+01  6.93788470E+00 -2.74453085E-01  4.94284880E+00
  7    7    7      O    8   --   6.16595722E+01  8.28674077E+00 -2.79123489E+00  6.24715309E+00
  8    8    8      O    8   --   5.79773123E+01  8.34043212E+00 -3.08654893E+00  6.28992712E+00
  9    9    9      O    8   --   6.85088777E+01  8.27805247E+00 -2.74969954E+00  6.24320018E+00
  10   10   10     O    8   --   5.34347506E+01  8.23773894E+00 -3.06551270E+00  6.21795376E+00
  11   11   11     O    8   --   6.68397353E+01  8.27375233E+00 -2.78257296E+00  6.24308180E+00
  12   12   12     O    8   --   6.37611225E+01  8.28666064E+00 -2.81811721E+00  6.23581680E+00
  13   13   13     O    8   --   5.81862502E+01  8.34952488E+00 -2.81225109E+00  6.26318883E+00
  14   14   14     O    8   --   5.55394923E+01  8.26200019E+00 -3.14327414E+00  6.23707133E+00
  15   15   15     O    8   --   5.34538489E+01  8.35124635E+00 -3.09768056E+00  6.29414882E+00
  16   16   16     O    8   --   6.61999925E+01  8.25082387E+00 -2.82495524E+00  6.22106377E+00
  17   17   17     O    8   --   5.49053797E+01  8.36997569E+00 -3.03089246E+00  6.30464177E+00
  18   18   18     O    8   --   5.94158531E+01  8.26763576E+00 -2.86713002E+00  6.23612952E+00
  19   19   19     O    8   --   5.42526051E+01  8.37689935E+00 -3.05571455E+00  6.30530885E+00
  20   20   20     O    8   --   6.20663589E+01  8.26361178E+00 -2.84065513E+00  6.23752335E+00
  21   21   21     O    8   --   5.81114005E+01  8.33457148E+00 -3.04654959E+00  6.30334600E+00
  22   22   22     O    8   --   5.38582901E+01  8.33816704E+00 -3.07970400E+00  6.29560022E+00
  23   23   23     O    8   --   4.82794813E+01  8.33866285E+00 -3.25521601E+00  6.28541472E+00
  24   24   24     O    8   --   5.86203669E+01  8.30237984E+00 -2.93503024E+00  6.25588613E+00
  25   25   25     O    8   --   6.25827030E+01  8.27696669E+00 -2.83300943E+00  6.24071561E+00
  26   26   26     O    8   --   5.20756044E+01  8.35346035E+00 -3.02923622E+00  6.29542296E+00
  27   27   27     O    8   --   6.83149295E+01  8.29685458E+00 -2.76998468E+00  6.24634787E+00
  28   28   28     O    8   --   6.13383644E+01  8.27178347E+00 -2.80165937E+00  6.24623582E+00
  29   29   29     O    8   --   6.89380341E+01  8.46205696E+00 -2.64319253E+00  6.37872026E+00
  30   30   30     O    8   --   6.20866459E+01  8.29800747E+00 -2.79957104E+00  6.23737733E+00
  31   31   31     Al   13  --   1.39239691E+02  1.24518829E+01  4.98444572E+00  2.56046559E+00
  32   32   32     Al   13  --   1.13866917E+02  1.24968320E+01  5.18602759E+00  2.59508076E+00
  33   33   33     Al   13  --   1.41223757E+02  1.23905536E+01  4.88941420E+00  2.57573192E+00
  34   34   34     Al   13  --   1.08634102E+02  1.26114831E+01  5.07855002E+00  2.62463409E+00
  35   35   35     Al   13  --   1.53414452E+02  1.23916129E+01  4.93202360E+00  2.56371836E+00
  36   36   36     Al   13  --   1.13131160E+02  1.24569222E+01  5.19167209E+00  2.59901274E+00
  37   37   37     Al   13  --   1.07618239E+02  1.28044776E+01  5.09389367E+00  2.62687620E+00
  38   38   38     Al   13  --   1.22050899E+02  1.23208205E+01  4.90925645E+00  2.54915987E+00
  39   39   39     Al   13  --   1.28541662E+02  1.24556364E+01  4.81363676E+00  2.55602144E+00
  40   40   40     Al   13  --   1.42724531E+02  1.23950843E+01  4.91486868E+00  2.57163844E+00
  41   41   41     P    15  --   1.60819595E+02  1.45419379E+01  3.86787731E+00  4.68416040E+00
  42   42   42     P    15  --   1.12947884E+02  1.46163368E+01  6.02009889E+00  4.51151719E+00
  43   43   43     P    15  --   1.15735474E+02  1.43501972E+01  6.05224459E+00  4.51180200E+00
  44   44   44     P    15  --   1.13237673E+02  1.43440625E+01  5.96888945E+00  4.50475145E+00
------------------------------------------------------------------------------------------------
  Sum                            3.73903125E+03  4.23671155E+02 -2.66835443E-11  2.24000000E+02
```

critic2 took 30.9 s, reading the grids included, with 16 threads (AMD EPYC).

| Element | Valence | Mean N | Hirshfeld charge (e) | Bader charge (e) |
| --- | --- | --- | --- | --- |
| Al | 3 | 2.582 | +0.418 | +2.505 |
| P | 5 | 4.553 | +0.447 | +3.417 |
| N | 5 | 4.934 | +0.066 | -0.015 |
| O | 6 | 6.265 | -0.265 | -1.610 |

The nominal charges are oxidation states that were assumed with the composition, and not calculated, so they need not be this structure's. Against them the mean Bader charges are Al +2.51 for +3 (84%), P +3.42 for -3 (the opposite sign), N -0.01 for +5 (the opposite sign) and O -1.61 for -2 (80%).

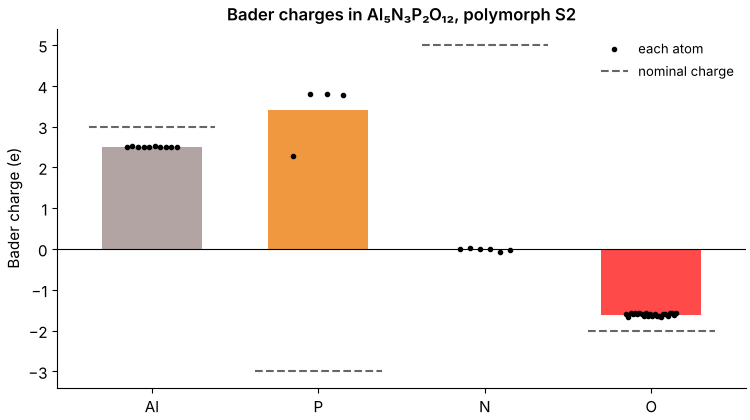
The Bader charge of each atom (dots) and each element's mean (bars), with the assumed nominal charges (dashed).

Neighbours are pairs with no third atom in the sphere that they span, and within 1.2 times either atom's nearest distance, with each distance scaled by the two covalent radii. A contact with under a fifth of the density of the densest one between the same elements is left out, as is one whose line dips twice. Along each pair's straight line the density of all electrons was interpolated, and its least value found. That lies close to the bond critical point of an unbent bond. It is low where closed shells touch, and higher where electrons are shared. Its place divides the distance into two radii.

| Pair | Distance (Å) | In the cell | Least density (e/Å³) | First radius (Å) | Second radius (Å) |
| --- | --- | --- | --- | --- | --- |
| N2–N5 | 1.095 | 1 | 4.804 | 0.55 | 0.55 |
| N1–N6 | 1.096 | 1 | 4.811 | 0.55 | 0.55 |
| N3–N4 | 1.097 | 1 | 4.807 | 0.55 | 0.55 |
| P4–O24 | 1.512 | 1 | 1.581 | 0.62 | 0.89 |
| P4–O10 | 1.520 | 1 | 1.548 | 0.62 | 0.90 |
| P2–O19 | 1.523 | 1 | 1.532 | 0.61 | 0.91 |
| P3–O14 | 1.523 | 1 | 1.526 | 0.61 | 0.91 |
| P2–O6 | 1.526 | 1 | 1.535 | 0.61 | 0.92 |
| P2–O5 | 1.527 | 1 | 1.529 | 0.61 | 0.92 |
| P3–O1 | 1.530 | 1 | 1.515 | 0.61 | 0.92 |
| P2–O12 | 1.531 | 1 | 1.512 | 0.61 | 0.92 |
| P3–O21 | 1.533 | 1 | 1.510 | 0.61 | 0.92 |
| P3–O22 | 1.534 | 1 | 1.506 | 0.61 | 0.92 |
| P4–O3 | 1.535 | 1 | 1.509 | 0.61 | 0.92 |
| P1–O7 | 1.563 | 1 | 1.367 | 0.63 | 0.94 |
| P4–O4 | 1.582 | 1 | 1.369 | 0.63 | 0.95 |
| P1–O18 | 1.589 | 1 | 1.309 | 0.64 | 0.95 |
| P1–O8 | 1.776 | 1 | 0.900 | 0.71 | 1.07 |
| Al3–O23 | 1.693 | 1 | 0.788 | 0.73 | 0.97 |
| Al5–O23 | 1.698 | 1 | 0.773 | 0.73 | 0.97 |
| Al10–O1 | 1.723 | 1 | 0.702 | 0.74 | 0.98 |
| Al1–O14 | 1.725 | 1 | 0.693 | 0.74 | 0.98 |
| Al2–O7 | 1.727 | 1 | 0.695 | 0.74 | 0.98 |
| Al9–O20 | 1.728 | 1 | 0.726 | 0.74 | 0.98 |
| Al1–O19 | 1.742 | 1 | 0.653 | 0.75 | 0.99 |
| Al8–O16 | 1.745 | 1 | 0.695 | 0.75 | 0.99 |
| Al10–O11 | 1.745 | 1 | 0.683 | 0.75 | 0.99 |
| Al10–O5 | 1.751 | 1 | 0.654 | 0.75 | 1.00 |
| Al1–O9 | 1.754 | 1 | 0.677 | 0.75 | 1.00 |
| Al5–O13 | 1.756 | 1 | 0.669 | 0.76 | 1.00 |
| Al10–O13 | 1.760 | 1 | 0.660 | 0.76 | 1.00 |
| Al2–O12 | 1.761 | 1 | 0.637 | 0.76 | 1.00 |
| Al3–O3 | 1.761 | 1 | 0.646 | 0.76 | 1.00 |
| Al9–O10 | 1.761 | 1 | 0.633 | 0.76 | 1.00 |
| Al6–O6 | 1.763 | 1 | 0.636 | 0.76 | 1.00 |
| Al1–O2 | 1.768 | 1 | 0.644 | 0.76 | 1.01 |
| Al7–O22 | 1.770 | 1 | 0.623 | 0.76 | 1.01 |
| Al4–O11 | 1.777 | 1 | 0.631 | 0.75 | 1.03 |
| Al2–O20 | 1.785 | 1 | 0.625 | 0.75 | 1.04 |
| Al5–O21 | 1.792 | 1 | 0.591 | 0.75 | 1.04 |
| Al4–O18 | 1.796 | 1 | 0.588 | 0.75 | 1.04 |
| Al7–O16 | 1.796 | 1 | 0.601 | 0.75 | 1.04 |
| Al8–O15 | 1.796 | 1 | 0.607 | 0.75 | 1.04 |
| Al9–O15 | 1.796 | 1 | 0.615 | 0.75 | 1.04 |
| Al9–O2 | 1.811 | 1 | 0.591 | 0.76 | 1.05 |
| Al8–O4 | 1.815 | 1 | 0.576 | 0.76 | 1.05 |
| Al6–O24 | 1.816 | 1 | 0.539 | 0.76 | 1.05 |
| Al4–O9 | 1.817 | 1 | 0.579 | 0.76 | 1.05 |
| Al8–O8 | 1.817 | 1 | 0.583 | 0.76 | 1.05 |
| Al2–O17 | 1.822 | 1 | 0.564 | 0.77 | 1.06 |
| Al6–O16 | 1.829 | 1 | 0.559 | 0.77 | 1.06 |
| Al3–O2 | 1.833 | 1 | 0.555 | 0.77 | 1.06 |
| Al4–O20 | 1.835 | 1 | 0.550 | 0.77 | 1.06 |
| Al6–O9 | 1.839 | 1 | 0.547 | 0.77 | 1.07 |
| Al7–O17 | 1.856 | 1 | 0.519 | 0.78 | 1.08 |
| Al7–O13 | 1.872 | 1 | 0.504 | 0.79 | 1.09 |
| Al7–O11 | 1.877 | 1 | 0.506 | 0.79 | 1.09 |
| Al5–O8 | 1.893 | 1 | 0.467 | 0.80 | 1.10 |
| Al3–O15 | 1.931 | 1 | 0.438 | 0.79 | 1.14 |
| Al6–O17 | 1.974 | 1 | 0.392 | 0.81 | 1.16 |
| Al4–O17 | 1.993 | 1 | 0.377 | 0.82 | 1.18 |
| Al3–Al9 | 2.552 | 1 | 0.237 | 1.02 | 1.53 |

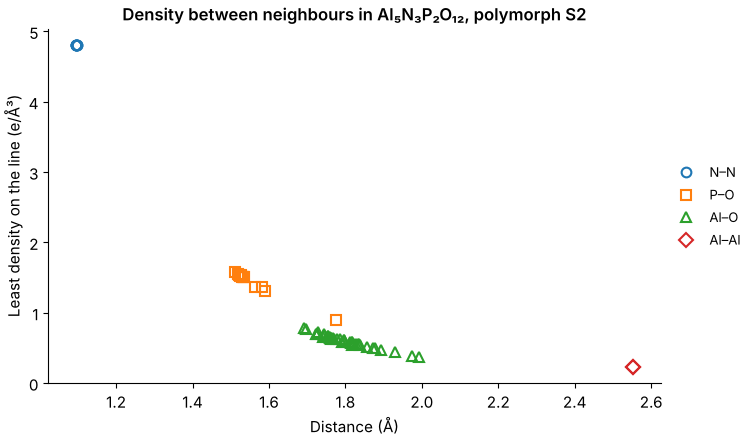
The least electron density on the straight line between each pair of neighbours, against their distance.

This is the density in e/Å³ along the densest contact of each pair of elements, against the share of the way from the first atom to the second.

| Share | N–N, 1.10 Å | P–O, 1.51 Å | Al–O, 1.69 Å | Al–Al, 2.55 Å |
| --- | --- | --- | --- | --- |
| 0.15 | 23.9 | 44.9 | 29.5 | 8.29 |
| 0.20 | 9.48 | 17.9 | 13.1 | 2.19 |
| 0.25 | 6.03 | 6.92 | 5.52 | 0.665 |
| 0.30 | 5.25 | 3.02 | 2.39 | 0.314 |
| 0.35 | 5.03 | 1.83 | 1.21 | 0.245 |
| 0.40 | 4.92 | 1.58 | 0.833 | 0.237 |
| 0.45 | 4.84 | 1.66 | 0.802 | 0.24 |
| 0.50 | 4.81 | 1.88 | 0.948 | 0.243 |
| 0.55 | 4.83 | 2.22 | 1.23 | 0.245 |
| 0.60 | 4.91 | 2.67 | 1.67 | 0.246 |
| 0.65 | 5.02 | 3.27 | 2.28 | 0.258 |
| 0.70 | 5.24 | 4.06 | 3.15 | 0.327 |
| 0.75 | 6.04 | 5.03 | 4.31 | 0.674 |
| 0.80 | 9.46 | 6.19 | 5.73 | 2.19 |
| 0.85 | 23.8 | 8.92 | 7.79 | 8.3 |

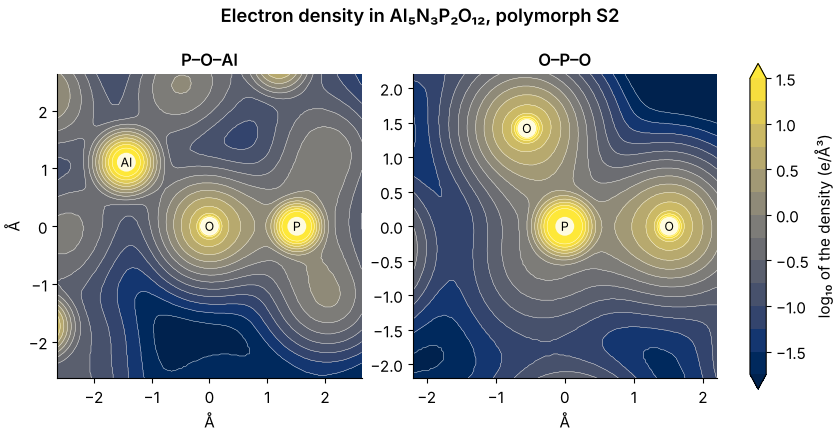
The density of all electrons in planes through P–O–Al and O–P–O, with contours a quarter of a decade apart. Atoms within 0.35 Å of a plane are labelled.

The electron localisation function, ELF, is near 1 where electrons pair, 0.5 in a uniform gas, and near 0 between closed shells. It was found from the smooth valence orbitals on a grid of 48×54×56 points, so it is only qualitative near a nucleus, and means nothing inside the cores. These are its values along the same lines.

| Share | N–N | P–O | Al–O | Al–Al |
| --- | --- | --- | --- | --- |
| 0.25 | 0.48 | 0.31 | 0.18 | 0.05 |
| 0.30 | 0.64 | 0.51 | 0.35 | 0.09 |
| 0.35 | 0.76 | 0.67 | 0.53 | 0.13 |
| 0.40 | 0.83 | 0.78 | 0.66 | 0.14 |
| 0.45 | 0.86 | 0.83 | 0.75 | 0.15 |
| 0.50 | 0.86 | 0.84 | 0.80 | 0.15 |
| 0.55 | 0.86 | 0.85 | 0.83 | 0.14 |
| 0.60 | 0.83 | 0.84 | 0.85 | 0.14 |
| 0.65 | 0.75 | 0.82 | 0.85 | 0.12 |
| 0.70 | 0.64 | 0.76 | 0.83 | 0.09 |
| 0.75 | 0.50 | 0.67 | 0.78 | 0.05 |

| Pair | Mean ELF where the density is least |
| --- | --- |
| N–N | 0.87 |
| P–O | 0.79 |
| Al–O | 0.73 |
| Al–Al | 0.14 |

Only the outer shell of Al counts in this ELF, which raises it beside that element even where a bond is ionic. A high value there doesn't show covalent bonding.

Its maxima above 0.6 that lie over 0.45 Å from every nucleus mark bonding pairs, lone pairs, or the closed outer shell of an anion or a cation. One this close to a heavy atom can lie inside its core. In a void with almost no density the function is unreliable. Those over 0.5 Å beyond the nearest atom's covalent radius aren't listed. This is the highest beside each site.

| Nearest site | ELF | Fractional position | Distance (Å) | Next nearest | Its distance (Å) |
| --- | --- | --- | --- | --- | --- |
| P1 | 1.00 | 0.188 0.296 0.679 | 1.09 | O7 | 2.30 |
| N1 | 0.97 | 0.333 0.593 0.821 | 0.64 | N6 | 1.74 |
| N4 | 0.97 | 0.083 0.019 0.000 | 0.73 | N3 | 1.83 |
| N2 | 0.96 | 0.604 0.296 0.732 | 0.64 | N5 | 1.73 |
| N3 | 0.96 | 0.292 0.741 0.036 | 0.71 | N4 | 1.80 |
| N6 | 0.96 | 0.667 0.593 0.786 | 0.64 | N1 | 1.74 |
| N5 | 0.96 | 0.854 0.315 0.500 | 0.64 | N2 | 1.73 |
| O21 | 0.88 | 0.271 0.704 0.536 | 0.62 | P3 | 1.88 |
| O22 | 0.88 | 0.042 0.037 0.750 | 0.64 | P3 | 1.83 |
| O3 | 0.88 | 0.604 0.519 0.429 | 0.65 | P4 | 1.88 |
| O6 | 0.88 | 0.750 0.870 0.304 | 0.60 | P2 | 1.84 |
| O12 | 0.88 | 0.708 0.278 0.250 | 0.62 | P2 | 1.86 |
| O10 | 0.88 | 0.312 0.556 0.321 | 0.59 | P4 | 1.79 |
| O4 | 0.88 | 0.708 0.444 0.071 | 0.61 | Al2 | 1.69 |
| O1 | 0.88 | 0.375 0.833 0.714 | 0.55 | P3 | 1.78 |
| O5 | 0.88 | 0.604 0.148 0.518 | 0.62 | P2 | 1.92 |
| O11 | 0.88 | 0.479 0.111 0.857 | 0.68 | Al4 | 1.12 |
| O17 | 0.88 | 0.750 0.037 0.929 | 0.64 | Al7 | 1.23 |
| O8 | 0.87 | 0.021 0.574 0.732 | 0.66 | Al5 | 1.25 |
| O7 | 0.87 | 0.875 0.278 0.821 | 0.61 | P1 | 1.84 |
| O19 | 0.87 | 0.000 0.981 0.357 | 0.57 | P2 | 1.82 |
| O18 | 0.87 | 0.292 0.259 0.929 | 0.68 | Al4 | 1.15 |
| O24 | 0.87 | 0.458 0.778 0.286 | 0.61 | P4 | 1.79 |
| O13 | 0.87 | 0.854 0.759 0.661 | 0.68 | Al5 | 1.09 |
| O16 | 0.87 | 0.812 0.722 0.982 | 0.65 | Al8 | 1.14 |
| O14 | 0.87 | 0.333 0.019 0.446 | 0.61 | P3 | 1.80 |
| O9 | 0.87 | 0.292 0.056 0.196 | 0.65 | Al1 | 1.16 |
| O20 | 0.87 | 0.562 0.333 0.018 | 0.70 | Al2 | 1.12 |
| O2 | 0.87 | 0.146 0.241 0.321 | 0.67 | Al1 | 1.15 |
| O15 | 0.87 | 0.021 0.630 0.143 | 0.57 | Al8 | 1.89 |
| O23 | 0.85 | 0.958 0.630 0.518 | 0.63 | Al5 | 1.14 |

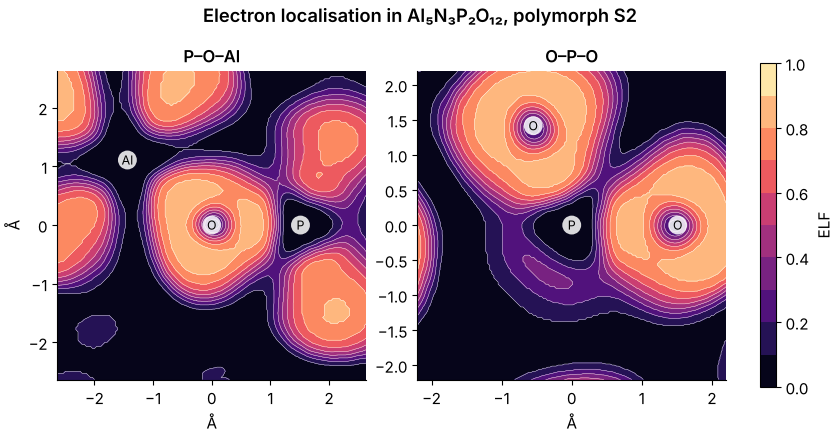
The electron localisation function of the valence electrons in planes through P–O–Al and O–P–O. Atoms within 0.35 Å of a plane are labelled, and values inside their cores mean nothing. Any specks or ragged edges where the density is low are numerical noise.

VASP averages an electron's electrostatic energy in the smooth density over a small sphere round each nucleus. Between atoms of one element, a lower energy tends to bind the core electrons more tightly. It isn't a core level, which also feels exchange and correlation, and the true shape of the atom's own shells inside its sphere. So calculated core levels can split by more or less. These are VASP's values in eV, with the atoms in order of atomic number.

```
 average (electrostatic) potential at core
       1-124.7007       2-125.2421       3-124.7663       4-124.7831       5-125.2884
       6-124.6585       7-120.7257       8-120.5117       9-120.9176      10-121.2577
      11-120.7897      12-120.7132      13-120.3171      14-121.1274      15-120.2515
      16-121.0405      17-120.0541      18-120.8709      19-119.9375      20-120.6668
      21-120.5062      22-120.2699      23-119.9309      24-120.4033      25-120.8544
      26-120.4247      27-120.5576      28-120.5793      29-118.9990      30-120.5993
      31 -78.5240      32 -78.6721      33 -78.7704      34 -78.4859      35 -78.3161
      36 -78.6591      37 -78.4002      38 -79.1121      39 -78.9493      40 -78.4025
      41-134.8134      42-136.2620      43-136.1453      44-136.4518
```

| Site | Energy at the core (eV) | Below the element's mean (eV) | Madelung potential of the Bader charges (V) | Of the nominal charges (V) |
| --- | --- | --- | --- | --- |
| Al1 | -78.524 | -0.11 | -29.66 | -51.88 |
| Al2 | -78.672 | +0.04 | -30.28 | -39.77 |
| Al3 | -78.770 | +0.14 | -28.38 | -35.58 |
| Al4 | -78.486 | -0.14 | -29.45 | -24.78 |
| Al5 | -78.316 | -0.31 | -29.69 | -39.31 |
| Al6 | -78.659 | +0.03 | -29.13 | -46.22 |
| Al7 | -78.400 | -0.23 | -28.87 | -27.14 |
| Al8 | -79.112 | +0.48 | -28.92 | -35.63 |
| Al9 | -78.949 | +0.32 | -28.61 | -35.34 |
| Al10 | -78.403 | -0.23 | -28.92 | -40.01 |
| P1 | -134.813 | -1.10 | -28.02 | +7.84 |
| P2 | -136.262 | +0.34 | -44.75 | -23.50 |
| P3 | -136.145 | +0.23 | -45.05 | -16.32 |
| P4 | -136.452 | +0.53 | -44.75 | -19.04 |
| N1 | -124.701 | -0.21 | -3.07 | +32.25 |
| N2 | -125.242 | +0.34 | -2.73 | +23.99 |
| N3 | -124.766 | -0.14 | -2.45 | +19.55 |
| N4 | -124.783 | -0.12 | -2.45 | +10.88 |
| N5 | -125.288 | +0.38 | -0.70 | +12.00 |
| N6 | -124.659 | -0.25 | -3.11 | +32.03 |
| O1 | -120.726 | +0.21 | +24.91 | +10.87 |
| O2 | -120.512 | 0.00 | +23.92 | +22.45 |
| O3 | -120.918 | +0.40 | +24.51 | -2.15 |
| O4 | -121.258 | +0.74 | +24.80 | +1.58 |
| O5 | -120.790 | +0.28 | +25.50 | -8.98 |
| O6 | -120.713 | +0.20 | +25.16 | -12.30 |
| O7 | -120.317 | -0.20 | +19.40 | +17.60 |
| O8 | -121.127 | +0.61 | +21.33 | +21.25 |
| O9 | -120.251 | -0.26 | +23.26 | +25.72 |
| O10 | -121.040 | +0.53 | +24.46 | -6.95 |
| O11 | -120.054 | -0.46 | +23.61 | +42.61 |
| O12 | -120.871 | +0.36 | +25.54 | -14.74 |
| O13 | -119.938 | -0.58 | +23.82 | +30.64 |
| O14 | -120.667 | +0.15 | +25.47 | -17.22 |
| O15 | -120.506 | -0.01 | +22.98 | +29.61 |
| O16 | -120.270 | -0.24 | +23.75 | +34.59 |
| O17 | -119.931 | -0.58 | +23.54 | +33.31 |
| O18 | -120.403 | -0.11 | +19.93 | +12.76 |
| O19 | -120.854 | +0.34 | +25.51 | -8.29 |
| O20 | -120.425 | -0.09 | +23.41 | +41.13 |
| O21 | -120.558 | +0.04 | +24.18 | -7.51 |
| O22 | -120.579 | +0.07 | +24.94 | +7.24 |
| O23 | -118.999 | -1.51 | +20.76 | +28.45 |
| O24 | -120.599 | +0.09 | +24.24 | -9.97 |

The Madelung potentials are Ewald sums over point charges at the other nuclei. A higher one binds electrons more tightly, but it leaves out the atom's own charge and the shapes of its neighbours, so it need not follow small shifts. Their energy, E = ½ Σ qV, is -25.24 eV per atom with the Bader charges and -9.82 with the nominal ones.

## Optical properties of Al5N3P2O12 in polymorph S2

It is one ordered structure, in space group P1.

#### Set-up

The cell has 44 atoms, and these vectors in Å, which fix the axes x, y and z and all fractional coordinates: a₁ = (7.3867, 0.0009, -0.0005); a₂ = (2.8225, 8.5505, 0.0004); a₃ = (2.9467, 0.6295, 8.7726). The ground state is that of r²SCAN+rVV10 in VASP, at 600 eV on a 3×2×2 mesh, with 224 valence electrons.

```
       N       E                     dE             d eps       ncg     rms          rms(c)
DAV:   1    -0.405523734222E+03   -0.40552E+03   -0.86722E+00  3440   0.178E+01    0.534E+00
DAV:   2    -0.405510088052E+03    0.13646E-01   -0.33896E-01  3648   0.302E+00    0.429E+00
DAV:   3    -0.405516867383E+03   -0.67793E-02   -0.21319E-01  3760   0.189E+00    0.898E-01
DAV:   4    -0.405503484318E+03    0.13383E-01   -0.63516E-02  3696   0.136E+00    0.541E-01
DAV:   5    -0.405503906897E+03   -0.42258E-03   -0.68336E-03  3632   0.375E-01    0.154E-01
DAV:   6    -0.405503785941E+03    0.12096E-03   -0.71556E-04  3752   0.221E-01    0.154E-01
DAV:   7    -0.405503770495E+03    0.15446E-04   -0.30963E-04  3792   0.924E-02    0.445E-02
DAV:   8    -0.405503761697E+03    0.87985E-05   -0.68312E-05  3048   0.814E-02
   1 F= -.40550376E+03 E0= -.40550376E+03  d E =-.106858E-19
```

Its density was then held while many empty bands were found on other meshes. ε₂ is the sum of the squared dipoles of all the vertical transitions at each energy, integrated by tetrahedra, and ε₁ follows from it by the Kramers–Kronig relation. This treats electrons and holes as independent, so it has no excitons, no local fields and no transitions that need a phonon. These are the optical run's main settings.

```
ENCUT = 600
NBANDS = 276
ISMEAR = -5
SIGMA = 0.03
METAGGA = R2SCAN
LUSE_VDW = True
BPARAM = 11.95
CPARAM = 0.0093
ICHARG = 11
LOPTICS = True
OMEGAMAX = 120
NEDOS = 12001
CSHIFT = 1e-06
```

#### Convergence

On the 3×3×2 mesh VASP's real part begins with the static tensor:

```
  frequency dependent      REAL DIELECTRIC FUNCTION (independent particle, no local field effects) density-density
     E(ev)        X           Y           Z          XY          YZ          ZX
    0.000000    2.534626    2.506241    2.480498   -0.013744   -0.026511   -0.036960
```

On the 4×4×3 mesh VASP's real part begins with the static tensor:

```
  frequency dependent      REAL DIELECTRIC FUNCTION (independent particle, no local field effects) density-density
     E(ev)        X           Y           Z          XY          YZ          ZX
    0.000000    2.534303    2.505581    2.478458   -0.013068   -0.026508   -0.036575
```

| Mesh | Distinct points | Bands | Complete to (eV) | Least direct gap (eV) | ε₁(0) along x | Along y | Along z | Mean |
| --- | --- | --- | --- | --- | --- | --- | --- | --- |
| 3×3×2 | 10 | 288 | 25.42 | 3.894 | 2.535 | 2.506 | 2.481 | 2.507 |
| 4×4×3 | 26 | 288 | 25.44 | 3.878 | 2.534 | 2.506 | 2.478 | 2.506 |

A run is complete up to its top band's lowest level, measured from the valence top. VASP rounds the number of bands up to suit its processors, so two meshes can have unlike numbers. The finer mesh is the one used from here on. As a check, the static limit was also summed directly from the dipoles at the mesh's points, as ε = 1 + (8π e²/V) Σ w r²/ΔE, where r² is the squared dipole as a mean over x, y and z, with e² = 14.400 eV Å, V = 554.07 Å³ and w each point's weight with its spins. That gives 2.504, against 2.506 from VASP. Up to 23 eV, where both runs are complete, this sum is 2.421 on the coarser mesh and 2.421 on the finer. The table shows how this sum and the oscillator strengths build up with the transitions' energy.

| Up to (eV) | ε₁(0) so far | Electrons' worth of strength |
| --- | --- | --- |
| 4 | 1.003 | 0.02 |
| 5 | 1.008 | 0.06 |
| 6 | 1.063 | 0.77 |
| 7 | 1.113 | 1.63 |
| 8 | 1.164 | 2.77 |
| 9 | 1.244 | 5.13 |
| 10 | 1.354 | 9.18 |
| 11 | 1.524 | 16.68 |
| 12 | 1.656 | 23.66 |
| 14 | 1.894 | 39.73 |
| 16 | 2.073 | 55.92 |
| 18 | 2.229 | 73.89 |
| 20 | 2.335 | 89.20 |
| 22 | 2.398 | 100.24 |
| 24 | 2.439 | 109.03 |
| 26 | 2.468 | 116.14 |
| 28 | 2.486 | 121.43 |
| 30 | 2.495 | 124.52 |
| all | 2.504 | 128.65 |

A complete set of bands would give about the cell's 224 electrons, so 95 are missing, all in transitions above 25.44 eV. One electron's strength at the energy ΔE adds (4π e² ħ²/mV)/ΔE² = 2.49 eV²/ΔE² to the static permittivity. So the permittivity here is too low, by at most 95 × 2.49/25.44² = 0.37, and by less as far as those transitions lie higher.

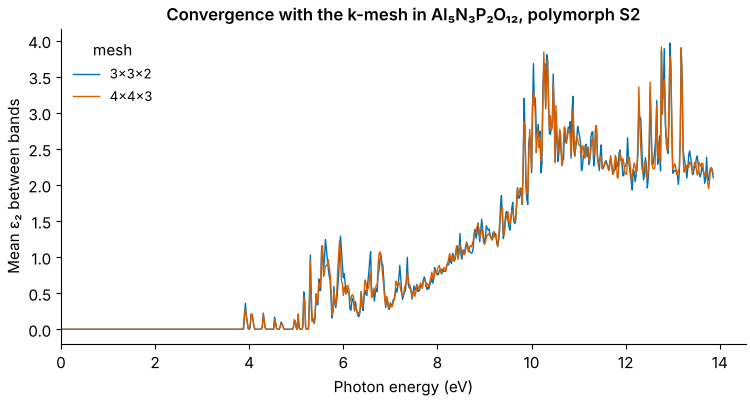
The mean ε₂ of transitions between bands on each k-mesh, as calculated, with no shift and no further smoothing.

#### The gap

The band edges were sought on the finer mesh and in a further run at the held density, at Γ and at the band edges' own points. These are VASP's levels in eV round the gap, where the edges and the least direct gap lie.

```
 k-point     2 :       0.5000   -0.3333    0.3333
  band No.  band energies     occupation
    111       1.6536      2.00000
    112       2.8052      2.00000
    113       6.6859      0.00000
    114       6.8364      0.00000
 k-point     1 :       0.5000    0.5000    0.3333
  band No.  band energies     occupation
    111       1.6499      2.00000
    112       2.8051      2.00000
    113       6.6835      0.00000
    114       6.8377      0.00000
```

So r²SCAN+rVV10 has the valence top at (0.5, -0.333, 0.333) and the conduction bottom at (0.5, 0.5, 0.333), and its gap is 6.6835 − 2.8052 = 3.878 eV. The least direct gap is 3.878 eV, at (0.5, 0.5, 0.333).

A semilocal functional tends to make gaps too narrow, so the levels were calculated again in the hybrid HSE06. A gap needs fewer k-points than a spectrum does. It was run at 500 eV on a 2×2×2 mesh, with the band edges' own points added at no weight where the mesh lacks them. r²SCAN was run first with the same settings and no rVV10, to give the starting orbitals and a gap to compare with.

```
 k-point     8 :       0.5000    0.5000    0.5000
  band No.  band energies     occupation
    111       1.6680      2.00000
    112       2.8314      2.00000
    113       6.7021      0.00000
    114       6.8565      0.00000
```

Its gap is 6.7021 − 2.8314 = 3.871 eV, and its least direct gap among these few points 3.871 eV. The hybrid then took these settings and cycles.

```
ENCUT = 500
NBANDS = 128
GGA = PE
LHFCALC = True
HFSCREEN = 0.20787
PRECFOCK = Fast
```

```
       N       E                     dE             d eps       ncg     rms          rms(c)
DAV:   1    -0.403375606138E+03   -0.40338E+03   -0.36541E+00  2448   0.791E+00    0.129E+01
DAV:   2    -0.403415015114E+03   -0.39409E-01   -0.36051E-01  3600   0.263E+00    0.173E+01
DAV:   3    -0.403410187011E+03    0.48281E-02   -0.25703E-02  3584   0.769E-01    0.135E+01
DAV:   4    -0.403408667146E+03    0.15199E-02   -0.57438E-03  3456   0.342E-01    0.102E+01
DAV:   5    -0.403407752076E+03    0.91507E-03   -0.58372E-04  1584   0.129E-01    0.764E+00
DAV:   6    -0.403407189768E+03    0.56231E-03   -0.44819E-04  1584   0.121E-01    0.571E+00
DAV:   7    -0.403406890277E+03    0.29949E-03   -0.35141E-04  1584   0.120E-01
   1 F= -.40340689E+03 E0= -.40340689E+03  d E =-.307480E-13
```

These are its levels at every point that was run.

```
 k-point     1 :       0.0000    0.0000    0.0000
  band No.  band energies     occupation
    111       0.8343      2.00000
    112       2.1459      2.00000
    113       7.4277      0.00000
    114       7.5887      0.00000
 k-point     2 :       0.5000    0.0000    0.0000
  band No.  band energies     occupation
    111       0.8247      2.00000
    112       2.1955      2.00000
    113       7.4218      0.00000
    114       7.5586      0.00000
 k-point     3 :       0.0000    0.5000    0.0000
  band No.  band energies     occupation
    111       0.8357      2.00000
    112       2.1691      2.00000
    113       7.4388      0.00000
    114       7.6038      0.00000
 k-point     4 :       0.5000    0.5000    0.0000
  band No.  band energies     occupation
    111       0.8168      2.00000
    112       2.2005      2.00000
    113       7.4153      0.00000
    114       7.5652      0.00000
 k-point     5 :       0.0000    0.0000    0.5000
  band No.  band energies     occupation
    111       0.8343      2.00000
    112       2.1710      2.00000
    113       7.4500      0.00000
    114       7.5965      0.00000
 k-point     6 :       0.5000    0.0000    0.5000
  band No.  band energies     occupation
    111       0.8182      2.00000
    112       2.2096      2.00000
    113       7.4118      0.00000
    114       7.5334      0.00000
 k-point     7 :       0.0000    0.5000    0.5000
  band No.  band energies     occupation
    111       0.8445      2.00000
    112       2.1822      2.00000
    113       7.4430      0.00000
    114       7.5804      0.00000
 k-point     8 :       0.5000    0.5000    0.5000
  band No.  band energies     occupation
    111       0.8085      2.00000
    112       2.2165      2.00000
    113       7.3968      0.00000
    114       7.5676      0.00000
 k-point     9 :       0.5000   -0.3333    0.3333
  band No.  band energies     occupation
    111       0.8143      2.00000
    112       2.2125      2.00000
    113       7.4045      0.00000
    114       7.5651      0.00000
```

The valence top lies at (0.5, 0.5, 0.5) and the conduction bottom at (0.5, 0.5, 0.5), so the gap is 7.3968 − 2.2165 = 5.180 eV. Among these points the least direct gap is 5.180 eV, at (0.5, 0.5, 0.5). At the same settings the hybrid thus changes the gap by +1.310 eV. Those settings, with no rVV10, a lower cutoff and fewer points, take the gap from r²SCAN+rVV10's 3.878 to 3.871 eV, which no error bar here covers. Against the gap of the spectrum's own bands, HSE06's lies 5.1803 − 3.8783 = 1.3020 eV higher. Moving all their empty levels up by that puts their least direct gap at 3.878 + 1.302 = 5.18 eV.

For an error bar both were run again on a 2×1×1 mesh. First r²SCAN, then HSE06:

```
 k-point     3 :       0.5000   -0.3333    0.3333
  band No.  band energies     occupation
    111       1.6839      2.00000
    112       2.8151      2.00000
    113       6.7060      0.00000
    114       6.8523      0.00000
```

```
 k-point     3 :       0.5000   -0.3333    0.3333
  band No.  band energies     occupation
    111       0.8299      2.00000
    112       2.2114      2.00000
    113       7.4021      0.00000
    114       7.5623      0.00000
```

Here the gaps are 6.7060 − 2.8151 = 3.891 eV and 7.4021 − 2.2114 = 5.191 eV, so the hybrid's change is +1.300 eV. HSE06's gaps on the two meshes differ by |5.1803 − 5.1907| = 0.0104 eV.

Spin–orbit coupling was left out, since no p, d or f shell of arsenic or a heavier element makes up 5% of either band edge.

#### Which transitions are allowed

A transition's oscillator strength along an axis is f = ΔE |r|² / (ħ²/2m), with r the dipole between its two states, read from VASP's file WAVEDER. It is added up over degenerate levels, for one spin. ħ²/2m is 3.810 eV Å². Here and below, physical constants are CODATA's. V1 is the highest filled band and C1 the lowest empty one. Here a transition counts as allowed if f reaches 0.05 along some axis, as forbidden if it stays under 0.001, and as weak in between. These are the lowest at the points of the further run, among those from at most the 11 highest filled bands to at most the 7 lowest empty ones, with r²SCAN+rVV10's own energies.

At (0.5, 0.5, 0.333):

| ΔE (eV) | From | To | r² along x, y, z (Å²) | f along x | f along y | f along z | Kind |
| --- | --- | --- | --- | --- | --- | --- | --- |
| 3.878 | V1 (O p 63%, P p 17% and P s 14%) | C1 (N p 89%) | 0.0422, 0.0010, 0.0002 | 0.0430 | 0.0010 | 0.0003 | weak |
| 4.033 | V1 (O p 63%, P p 17% and P s 14%) | C2 (N p 89%) | 0.0204, 0.0041, 0.0055 | 0.0216 | 0.0043 | 0.0058 | weak |
| 4.288 | V1 (O p 63%, P p 17% and P s 14%) | C3 (N p 90%) | 0.0074, 0.0008, 0.0052 | 0.0083 | 0.0009 | 0.0059 | weak |
| 4.531 | V1 (O p 63%, P p 17% and P s 14%) | C4 (N p 91%) | 0.0003, 0.0102, 0.0004 | 0.0003 | 0.0122 | 0.0005 | weak |
| 4.637 | V1 (O p 63%, P p 17% and P s 14%) | C5 (N p 90%) | 0.0070, 0.0026, 0.0024 | 0.0085 | 0.0031 | 0.0030 | weak |
| 4.944 | V1 (O p 63%, P p 17% and P s 14%) | C6 (N p 92%) | 0.0020, 0.0002, 0.0033 | 0.0026 | 0.0003 | 0.0043 | weak |
| 5.034 | V2 (O p 98%) | C1 (N p 89%) | 0.0073, 0.0012, 0.0012 | 0.0097 | 0.0015 | 0.0016 | weak |
| 5.154 | V3 (O p 96%) | C1 (N p 89%) | 0.0116, 0.0065, 0.0034 | 0.0157 | 0.0087 | 0.0046 | weak |
| 5.188 | V2 (O p 98%) | C2 (N p 89%) | 0.0000, 0.0005, 0.0000 | 0.0000 | 0.0007 | 0.0000 | forbidden |
| 5.303 | V4 (O p 99%) | C1 (N p 89%) | 0.0020, 0.0003, 0.0006 | 0.0027 | 0.0004 | 0.0009 | weak |
| 5.309 | V3 (O p 96%) | C2 (N p 89%) | 0.0200, 0.0369, 0.0070 | 0.0279 | 0.0515 | 0.0097 | allowed |
| 5.411 | V5 (O p 98%) | C1 (N p 89%) | 0.0004, 0.0004, 0.0003 | 0.0006 | 0.0005 | 0.0004 | forbidden |

At (0.5, -0.333, 0.333):

| ΔE (eV) | From | To | r² along x, y, z (Å²) | f along x | f along y | f along z | Kind |
| --- | --- | --- | --- | --- | --- | --- | --- |
| 3.881 | V1 (O p 63%, P p 17% and P s 14%) | C1 (N p 89%) | 0.0441, 0.0008, 0.0004 | 0.0449 | 0.0008 | 0.0004 | weak |
| 4.031 | V1 (O p 63%, P p 17% and P s 14%) | C2 (N p 89%) | 0.0201, 0.0041, 0.0050 | 0.0212 | 0.0043 | 0.0053 | weak |
| 4.284 | V1 (O p 63%, P p 17% and P s 14%) | C3 (N p 90%) | 0.0075, 0.0009, 0.0078 | 0.0084 | 0.0010 | 0.0088 | weak |
| 4.524 | V1 (O p 63%, P p 17% and P s 14%) | C4 (N p 91%) | 0.0002, 0.0064, 0.0016 | 0.0003 | 0.0077 | 0.0019 | weak |
| 4.647 | V1 (O p 63%, P p 17% and P s 14%) | C5 (N p 90%) | 0.0072, 0.0030, 0.0016 | 0.0088 | 0.0037 | 0.0020 | weak |
| 4.939 | V1 (O p 63%, P p 17% and P s 14%) | C6 (N p 92%) | 0.0017, 0.0016, 0.0025 | 0.0022 | 0.0021 | 0.0032 | weak |
| 5.032 | V2 (O p 98%) | C1 (N p 89%) | 0.0057, 0.0013, 0.0015 | 0.0076 | 0.0017 | 0.0020 | weak |
| 5.152 | V3 (O p 96%) | C1 (N p 89%) | 0.0109, 0.0060, 0.0028 | 0.0148 | 0.0081 | 0.0038 | weak |
| 5.183 | V2 (O p 98%) | C2 (N p 89%) | 0.0000, 0.0012, 0.0000 | 0.0000 | 0.0016 | 0.0001 | weak |
| 5.303 | V3 (O p 96%) | C2 (N p 89%) | 0.0207, 0.0381, 0.0073 | 0.0288 | 0.0531 | 0.0101 | allowed |
| 5.314 | V4 (O p 99%) | C1 (N p 89%) | 0.0020, 0.0004, 0.0007 | 0.0028 | 0.0006 | 0.0009 | weak |
| 5.405 | V5 (O p 98%) | C1 (N p 89%) | 0.0008, 0.0001, 0.0006 | 0.0012 | 0.0001 | 0.0009 | weak |

At Γ:

| ΔE (eV) | From | To | r² along x, y, z (Å²) | f along x | f along y | f along z | Kind |
| --- | --- | --- | --- | --- | --- | --- | --- |
| 3.984 | V1 (O p 62%, P p 16% and P s 14%) | C1 (N p 87%) | 0.0000, 0.0015, 0.0116 | 0.0000 | 0.0016 | 0.0121 | weak |
| 4.111 | V1 (O p 62%, P p 16% and P s 14%) | C2 (N p 90%) | 0.0001, 0.0003, 0.0067 | 0.0001 | 0.0003 | 0.0072 | weak |
| 4.357 | V1 (O p 62%, P p 16% and P s 14%) | C3 (N p 90%) | 0.0003, 0.0004, 0.0017 | 0.0003 | 0.0004 | 0.0019 | weak |
| 4.600 | V1 (O p 62%, P p 16% and P s 14%) | C4 (N p 91%) | 0.0007, 0.0004, 0.0032 | 0.0009 | 0.0004 | 0.0039 | weak |
| 4.743 | V1 (O p 62%, P p 16% and P s 14%) | C5 (N p 89%) | 0.0009, 0.0022, 0.0011 | 0.0012 | 0.0027 | 0.0014 | weak |
| 4.993 | V1 (O p 62%, P p 16% and P s 14%) | C6 (N p 90%) | 0.0054, 0.0064, 0.0022 | 0.0070 | 0.0083 | 0.0029 | weak |
| 5.048 | V2 (O p 98%) | C1 (N p 87%) | 0.0038, 0.0003, 0.0004 | 0.0050 | 0.0004 | 0.0006 | weak |
| 5.164 | V3 (O p 97%) | C1 (N p 87%) | 0.0154, 0.0199, 0.0116 | 0.0209 | 0.0270 | 0.0157 | weak |
| 5.176 | V2 (O p 98%) | C2 (N p 90%) | 0.0000, 0.0020, 0.0003 | 0.0000 | 0.0027 | 0.0004 | weak |
| 5.254 | V1 (O p 62%, P p 16% and P s 14%) | C7 (O s 38%, Al s 24%, N p 16% and O p 11%) | 0.0027, 0.0604, 0.0097 | 0.0037 | 0.0833 | 0.0133 | allowed |
| 5.292 | V3 (O p 97%) | C2 (N p 90%) | 0.0131, 0.0275, 0.0009 | 0.0182 | 0.0382 | 0.0013 | weak |
| 5.365 | V4 (O p 98%) | C1 (N p 87%) | 0.0001, 0.0012, 0.0037 | 0.0001 | 0.0017 | 0.0053 | weak |

The lowest transition, at (0.5, 0.5, 0.333), goes from O p 63%, P p 17% and P s 14% to N p 89%. It is weak, with f = 0.043 along x. The lowest allowed one at the points listed lies 1.376 eV higher, at Γ.

#### The spectrum

These are rows of VASP's imaginary part, every 0.1 eV and then every 0.5, on the 4×4×3 mesh, from just under the gap, before any shift.

```
  frequency dependent IMAGINARY DIELECTRIC FUNCTION (independent particle, no local field effects) density-density
     E(ev)      X         Y         Z        XY        YZ        ZX
    3.600000    0.000000    0.000000    0.000000    0.000000    0.000000    0.000000
    3.700000    0.000000    0.000000    0.000000    0.000000    0.000000    0.000000
    3.800000    0.000000    0.000000    0.000000    0.000000    0.000000    0.000000
    3.900000    0.671897    0.019502    0.042135    0.105413    0.014307    0.051310
    4.000000    0.000000    0.000000    0.000000    0.000000    0.000000    0.000000
    4.100000    0.034599    0.011770    0.063893   -0.008233   -0.022806    0.000531
    4.200000    0.000000    0.000000    0.000000    0.000000    0.000000    0.000000
    4.300000    0.276443    0.024910    0.397210    0.070694    0.079102    0.307753
    4.400000    0.000000    0.000000    0.000000    0.000000    0.000000    0.000000
    4.500000    0.000000    0.000000    0.000000    0.000000    0.000000    0.000000
    4.600000    0.000000    0.000000    0.000000    0.000000    0.000000    0.000000
    4.700000    0.127331    0.041961    0.037164    0.018679   -0.021345   -0.009622
    4.800000    0.000000    0.000000    0.000000    0.000000    0.000000    0.000000
    4.900000    0.000000    0.000000    0.000000    0.000000    0.000000    0.000000
    5.000000    0.014417    0.005509    0.002133    0.002320    0.002035    0.002038
    5.100000    0.000000    0.000000    0.000000    0.000000    0.000000    0.000000
    5.200000    0.000000    0.000000    0.000000    0.000000    0.000000    0.000000
    5.300000    0.815481    1.899343    0.268886    1.225783   -0.677281   -0.446938
    5.400000    0.034097    0.269497    0.176926   -0.040701   -0.010630    0.018930
    5.500000    0.260067    1.002476    0.466813   -0.098936   -0.192199    0.097357
    5.600000    0.278490    1.605494    0.451917   -0.157387   -0.379931    0.079131
    5.700000    0.183785    2.057403    0.334954   -0.229150   -0.410731    0.094873
    5.800000    0.594534    0.355477    0.653170   -0.060177    0.078891   -0.363124
    5.900000    0.344282    2.069051    0.662659   -0.061005   -0.438832   -0.012711
    6.000000    0.267108    0.567671    0.392082    0.001532   -0.182593    0.077249
    6.100000    0.444032    0.856831    0.536715    0.058916   -0.278111    0.044921
    6.200000    0.580771    0.315579    0.570102    0.113373   -0.199673   -0.331734
    6.300000    0.336044    0.158152    0.202403    0.036922   -0.093990   -0.071614
    6.400000    0.299684    0.284509    0.260915    0.103862   -0.149975   -0.043796
    6.500000    0.938706    0.269491    0.324976    0.159397   -0.079307   -0.185592
    6.600000    0.614020    0.246750    0.317423    0.055176   -0.116775   -0.186320
    6.700000    1.015260    0.304064    0.508004    0.070537   -0.146800   -0.090297
    6.800000    2.028210    0.387432    0.486682    0.113740   -0.139371    0.310737
    6.900000    0.480528    0.168278    0.320869    0.024645   -0.063989    0.132388
    7.000000    0.415978    0.356189    0.367425    0.079122   -0.101671    0.028237
    7.100000    0.696327    0.341955    0.465952    0.016284   -0.070579    0.074321
    7.200000    0.753517    0.517471    0.610535    0.096788    0.104182    0.150028
    7.300000    0.643115    0.441327    0.674270    0.098120    0.103781   -0.026478
    7.400000    0.634932    0.439084    0.728101    0.048790    0.024399    0.035637
    7.500000    0.606258    0.592765    0.550591   -0.031372   -0.063728   -0.012398
    7.600000    0.581411    0.549569    0.549867    0.055649   -0.078966   -0.080835
    7.700000    0.621773    0.617310    0.740292    0.051252    0.037514    0.009974
    7.800000    0.515405    0.642457    0.661566   -0.031680    0.050764    0.080443
    7.900000    0.725963    0.657545    0.728172   -0.019233   -0.028569    0.044751
    8.000000    0.709584    0.690899    1.144618   -0.088735   -0.053263    0.037088
    8.100000    0.864297    0.666867    0.941712   -0.087088   -0.041022    0.012678
    8.200000    0.889312    0.900320    0.961134   -0.097686   -0.089763    0.042341
    8.300000    0.894154    0.838793    1.089227   -0.038932    0.049168    0.058513
    8.400000    1.026514    0.958999    1.547416    0.006327    0.034522    0.070117
    8.500000    1.039978    1.053888    1.288442   -0.056200    0.192016    0.158078
    8.600000    0.871912    1.082624    1.352874   -0.019388    0.199981   -0.005010
    8.700000    1.156376    1.115098    1.244510   -0.164127    0.271931   -0.088407
    8.800000    1.305361    1.211279    1.449865   -0.135337    0.202724   -0.086044
    8.900000    1.342167    1.164276    1.318642   -0.244627    0.174442   -0.019069
    9.000000    1.177113    1.222489    1.168883   -0.099165    0.088920    0.073167
    9.100000    1.423767    1.352010    1.221763   -0.125582    0.159570   -0.141461
    9.200000    1.470143    1.326493    1.308323   -0.105477    0.109781   -0.213699
    9.300000    1.470395    1.118182    1.113347   -0.194534    0.061264   -0.218984
    9.400000    1.500597    1.144209    1.270505   -0.173062    0.011948   -0.086344
    9.500000    1.961261    1.434721    1.651280   -0.346250    0.140011   -0.135500
    9.600000    1.853788    1.576935    1.431960   -0.149133    0.130205   -0.076368
    9.700000    2.102243    1.712214    2.146770   -0.235056    0.186671   -0.324128
    9.800000    1.730480    1.800883    1.532167   -0.273096    0.134550   -0.229047
    9.900000    1.877500    1.894031    1.925634   -0.028384    0.026537   -0.456738
   10.000000    2.406250    2.133975    2.021864   -0.002524   -0.000586   -0.489025
   10.100000    2.565930    2.598409    2.141451   -0.214100   -0.100256   -0.325164
   10.200000    2.095340    2.571640    2.172254   -0.194364   -0.216435   -0.421271
   10.300000    2.832161    3.270454    2.676162   -0.504594   -0.319484   -0.403714
   10.400000    3.505407    2.918181    2.842446   -0.310997   -0.430336   -0.646193
   10.500000    2.223057    2.016000    2.084263    0.040231   -0.097369   -0.241565
   10.600000    3.268380    2.566030    2.484452    0.187837   -0.003311   -0.177661
   10.700000    2.986911    2.908839    2.424848   -0.109877   -0.151628   -0.256922
   10.800000    3.296905    2.337773    2.442198   -0.250517   -0.022515   -0.195078
   10.900000    3.173782    2.451901    2.526030   -0.344801    0.030679    0.015124
   11.000000    2.722955    2.487321    2.563030   -0.186999    0.227574    0.015038
   11.100000    2.765945    2.291220    2.491102    0.015813    0.096761   -0.028676
   11.200000    2.698758    2.532303    2.358584   -0.158478    0.186089   -0.024743
   11.300000    2.960110    2.575717    2.481576   -0.306677    0.302723    0.065004
   11.400000    2.583952    2.171464    2.215520   -0.244791    0.181855   -0.011839
   11.500000    2.386011    2.156496    2.238525   -0.027490    0.246079   -0.162857
   11.600000    2.288178    2.298566    2.265770   -0.197364    0.301312   -0.088140
   11.700000    2.228920    2.326545    2.323174   -0.062864    0.163106    0.024439
   11.800000    2.364970    2.429133    2.411258   -0.136357    0.089997   -0.186707
   11.900000    2.203763    2.441403    2.367004    0.024981    0.368864    0.063337
   12.000000    2.026042    2.249219    2.183650    0.000581    0.170443   -0.030085
   12.100000    2.232848    2.231552    2.257647    0.002373    0.037065   -0.088509
   12.200000    2.343340    2.210156    2.262944    0.010622    0.207890   -0.045303
   12.300000    2.619308    2.286571    3.120967    0.340319    0.413414    0.464913
   12.400000    2.265948    2.438174    2.325936    0.012218    0.176490   -0.065324
   12.500000    2.735859    2.363576    2.684117   -0.086990    0.154412   -0.205187
   12.600000    2.319855    2.117234    2.230309   -0.043724   -0.047706   -0.144575
   12.700000    2.489063    2.766394    2.763582    0.050433   -0.442533   -0.201767
   12.800000    3.645668    4.435641    2.909151   -1.833078   -1.196151    0.890539
   12.900000    2.416924    2.385132    2.600160   -0.351729   -0.365603    0.237967
   13.000000    2.184342    2.039102    2.288074   -0.073709    0.003499   -0.082359
   13.100000    2.026386    2.002426    2.368106    0.050276   -0.062423   -0.080573
   13.200000    2.981176    3.146542    4.236685    0.527048    1.293852    0.843526
   13.300000    2.178859    2.252889    2.469355    0.035213   -0.102065   -0.236064
   13.400000    2.082118    2.230321    2.446831   -0.152221   -0.060819   -0.155041
   13.500000    2.120423    2.259620    2.295350   -0.049383   -0.088442   -0.107218
   13.600000    2.211922    2.229074    2.301017   -0.055612   -0.031015    0.018458
   13.700000    2.080636    2.204899    2.181228   -0.195370   -0.117393   -0.107402
   13.800000    2.081147    2.401320    2.236984   -0.044737   -0.082756   -0.108143
   14.000000    2.131400    2.178894    2.187368    0.056319    0.021377   -0.045345
   14.500000    2.281324    2.220380    2.212791    0.037198   -0.070311   -0.077632
   15.000000    2.146658    2.111841    2.013356    0.161792   -0.203649   -0.122180
   15.500000    2.180679    2.110016    1.987722    0.196449   -0.073487   -0.105389
   16.000000    2.120598    2.043278    2.071891    0.111443    0.007774    0.004837
   16.500000    2.377310    2.143381    2.293309   -0.024598   -0.159915    0.021282
   17.000000    2.176596    1.989749    2.222350    0.022525   -0.001620    0.036295
   17.500000    1.695016    1.810556    2.010770    0.053165   -0.039095   -0.009133
   18.000000    1.902808    2.031252    1.895358    0.069851    0.054605    0.055196
   18.500000    1.646229    1.697478    1.759663    0.038283    0.040613    0.073838
   19.000000    1.626654    1.601269    1.640124   -0.032517    0.066001    0.068463
   19.500000    1.341191    1.439224    1.330531    0.019926    0.057312    0.079838
   20.000000    1.210080    1.361291    1.342628    0.040533    0.033185    0.101477
   20.500000    1.157725    1.105051    1.173128    0.044803    0.029058    0.038523
   21.000000    0.967032    1.075077    1.044245    0.085505   -0.035862    0.031677
   21.500000    0.929998    0.930247    0.859462    0.038624   -0.006706    0.039867
   22.000000    0.881369    0.951796    0.839548   -0.002292    0.026539   -0.000675
   22.500000    0.778174    0.855103    0.817312    0.013261   -0.022979   -0.012953
   23.000000    0.775504    0.835220    0.733608   -0.020635    0.017026    0.013095
   23.500000    0.694243    0.703836    0.626360   -0.023230    0.009308   -0.025296
```

Every transition under 30 eV was moved up by the 1.302 eV that brings the gap to HSE06's, with its dipole kept, and ε₁ was found again. That takes the mean static permittivity from 2.51 to 2.36, with principal values from 2.31 to 2.40.

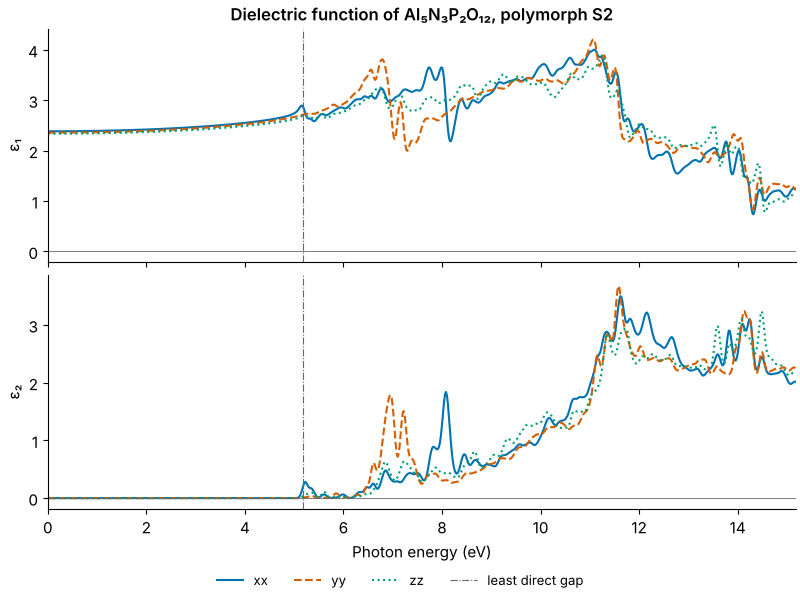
The real (top) and imaginary (bottom) diagonal parts of the dielectric tensor from independent transitions in r²SCAN+rVV10, moved up by 1.30 eV to HSE06's gap, smoothed by 0.05 eV.

The table gives the tensor that results, in the axes above, each value as a mean over 0.02 eV. The complex index is n + ik = √ε, the absorption coefficient is α = 4πk/λ, and the reflectance face on is |(√ε − 1)/(√ε + 1)|². In the table n, k and α are those of the mean of the tensor's diagonal, and R is the mean over its three principal polarisations.

| Energy (eV) | ε₁ xx | ε₁ yy | ε₁ zz | ε₁ xy | ε₁ xz | ε₁ yz | ε₂ xx | ε₂ yy | ε₂ zz | ε₂ xy | ε₂ xz | ε₂ yz | n | k | α (1/µm) | R (%) |
| --- | --- | --- | --- | --- | --- | --- | --- | --- | --- | --- | --- | --- | --- | --- | --- | --- |
| 0.0 | 2.38 | 2.36 | 2.34 | -0.01 | -0.03 | -0.02 | 0.00 | 0.00 | 0.00 | 0.00 | 0.00 | 0.00 | 1.536 | 0.000 | 0.00 | 4.5 |
| 0.5 | 2.39 | 2.36 | 2.34 | -0.01 | -0.03 | -0.02 | 0.00 | 0.00 | 0.00 | 0.00 | 0.00 | 0.00 | 1.537 | 0.000 | 0.00 | 4.5 |
| 1.0 | 2.39 | 2.37 | 2.34 | -0.01 | -0.03 | -0.02 | 0.00 | 0.00 | 0.00 | 0.00 | 0.00 | 0.00 | 1.539 | 0.000 | 0.00 | 4.5 |
| 1.5 | 2.40 | 2.38 | 2.35 | -0.01 | -0.03 | -0.02 | 0.00 | 0.00 | 0.00 | 0.00 | 0.00 | 0.00 | 1.542 | 0.000 | 0.00 | 4.5 |
| 2.0 | 2.42 | 2.39 | 2.37 | -0.01 | -0.03 | -0.02 | 0.00 | 0.00 | 0.00 | 0.00 | 0.00 | 0.00 | 1.547 | 0.000 | 0.00 | 4.6 |
| 2.5 | 2.44 | 2.41 | 2.39 | -0.01 | -0.03 | -0.02 | 0.00 | 0.00 | 0.00 | 0.00 | 0.00 | 0.00 | 1.554 | 0.000 | 0.00 | 4.7 |
| 3.0 | 2.47 | 2.44 | 2.41 | -0.01 | -0.03 | -0.03 | 0.00 | 0.00 | 0.00 | 0.00 | 0.00 | 0.00 | 1.563 | 0.000 | 0.00 | 4.8 |
| 3.5 | 2.51 | 2.48 | 2.45 | -0.01 | -0.04 | -0.03 | 0.00 | 0.00 | 0.00 | 0.00 | 0.00 | 0.00 | 1.574 | 0.000 | 0.00 | 5.0 |
| 4.0 | 2.55 | 2.52 | 2.49 | -0.01 | -0.04 | -0.03 | 0.00 | 0.00 | 0.00 | 0.00 | 0.00 | 0.00 | 1.588 | 0.000 | 0.00 | 5.2 |
| 4.2 | 2.57 | 2.55 | 2.51 | -0.01 | -0.04 | -0.04 | 0.00 | 0.00 | 0.00 | 0.00 | 0.00 | 0.00 | 1.595 | 0.000 | 0.00 | 5.3 |
| 4.3 | 2.59 | 2.56 | 2.52 | -0.01 | -0.04 | -0.04 | 0.00 | 0.00 | 0.00 | 0.00 | 0.00 | 0.00 | 1.598 | 0.000 | 0.00 | 5.3 |
| 4.4 | 2.60 | 2.57 | 2.53 | -0.01 | -0.04 | -0.04 | 0.00 | 0.00 | 0.00 | 0.00 | 0.00 | 0.00 | 1.602 | 0.000 | 0.00 | 5.4 |
| 4.5 | 2.61 | 2.58 | 2.54 | -0.01 | -0.04 | -0.04 | 0.00 | 0.00 | 0.00 | 0.00 | 0.00 | 0.00 | 1.606 | 0.000 | 0.00 | 5.4 |
| 4.6 | 2.63 | 2.60 | 2.56 | -0.01 | -0.04 | -0.04 | 0.00 | 0.00 | 0.00 | 0.00 | 0.00 | 0.00 | 1.611 | 0.000 | 0.00 | 5.5 |
| 4.7 | 2.65 | 2.61 | 2.57 | -0.01 | -0.04 | -0.04 | 0.00 | 0.00 | 0.00 | 0.00 | 0.00 | 0.00 | 1.616 | 0.000 | 0.00 | 5.5 |
| 4.8 | 2.67 | 2.63 | 2.59 | -0.01 | -0.03 | -0.05 | 0.00 | 0.00 | 0.00 | 0.00 | 0.00 | 0.00 | 1.621 | 0.000 | 0.00 | 5.6 |
| 4.9 | 2.70 | 2.65 | 2.60 | -0.01 | -0.03 | -0.05 | 0.00 | 0.00 | 0.00 | 0.00 | 0.00 | 0.00 | 1.628 | 0.000 | 0.00 | 5.7 |
| 5.0 | 2.74 | 2.67 | 2.62 | 0.00 | -0.03 | -0.05 | 0.00 | 0.00 | 0.00 | 0.00 | 0.00 | 0.00 | 1.636 | 0.000 | 0.00 | 5.8 |
| 5.1 | 2.81 | 2.69 | 2.65 | 0.00 | -0.02 | -0.05 | 0.00 | 0.00 | 0.00 | 0.00 | 0.00 | 0.00 | 1.649 | 0.000 | 0.00 | 6.0 |
| 5.2 | 3.09 | 2.73 | 2.74 | 0.04 | 0.01 | -0.04 | 0.58 | 0.02 | 0.04 | 0.09 | 0.05 | 0.01 | 1.690 | 0.063 | 3.33 | 6.7 |
| 5.3 | 2.70 | 2.75 | 2.67 | -0.10 | 0.00 | -0.11 | 0.00 | 0.00 | 0.00 | 0.00 | 0.00 | 0.00 | 1.645 | 0.000 | 0.01 | 5.9 |
| 5.4 | 2.49 | 2.70 | 2.54 | 0.06 | -0.09 | 0.00 | 0.05 | 0.02 | 0.09 | -0.01 | 0.00 | -0.03 | 1.605 | 0.016 | 0.88 | 5.4 |
| 5.5 | 2.69 | 2.77 | 2.68 | 0.02 | -0.04 | -0.05 | 0.00 | 0.00 | 0.00 | 0.00 | 0.00 | 0.00 | 1.647 | 0.000 | 0.00 | 6.0 |
| 5.6 | 2.75 | 2.81 | 2.76 | 0.01 | -0.02 | -0.06 | 0.23 | 0.02 | 0.33 | 0.06 | 0.25 | 0.06 | 1.666 | 0.058 | 3.29 | 6.4 |
| 5.7 | 2.73 | 2.85 | 2.66 | 0.00 | -0.10 | -0.08 | 0.00 | 0.00 | 0.00 | 0.00 | 0.00 | 0.00 | 1.657 | 0.000 | 0.00 | 6.1 |
| 5.8 | 2.79 | 2.95 | 2.74 | 0.01 | -0.08 | -0.10 | 0.00 | 0.00 | 0.00 | 0.00 | 0.00 | 0.00 | 1.681 | 0.000 | 0.00 | 6.5 |
| 5.9 | 2.84 | 2.84 | 2.72 | 0.02 | -0.10 | -0.08 | 0.00 | 0.00 | 0.00 | 0.00 | 0.00 | 0.00 | 1.673 | 0.001 | 0.04 | 6.3 |
| 6.0 | 2.81 | 2.92 | 2.77 | 0.00 | -0.05 | -0.08 | 0.13 | 0.04 | 0.04 | 0.02 | -0.01 | -0.02 | 1.683 | 0.021 | 1.28 | 6.5 |
| 6.1 | 2.88 | 3.00 | 2.82 | 0.02 | -0.08 | -0.10 | 0.00 | 0.00 | 0.00 | 0.00 | 0.00 | 0.00 | 1.702 | 0.000 | 0.00 | 6.8 |
| 6.2 | 2.97 | 3.11 | 2.88 | 0.05 | -0.08 | -0.12 | 0.00 | 0.00 | 0.00 | 0.00 | 0.00 | 0.00 | 1.728 | 0.000 | 0.00 | 7.1 |
| 6.3 | 2.98 | 3.13 | 2.88 | 0.05 | -0.18 | -0.21 | 0.04 | 0.03 | 0.02 | 0.02 | 0.01 | 0.01 | 1.731 | 0.008 | 0.54 | 7.1 |
| 6.4 | 3.05 | 3.35 | 2.98 | 0.09 | -0.13 | -0.22 | 0.00 | 0.00 | 0.00 | 0.00 | 0.00 | 0.00 | 1.768 | 0.000 | 0.00 | 7.7 |
| 6.5 | 2.79 | 3.17 | 2.91 | -0.20 | 0.09 | -0.03 | 0.07 | 0.08 | 0.03 | 0.07 | -0.04 | -0.04 | 1.720 | 0.017 | 1.15 | 7.0 |
| 6.6 | 3.11 | 3.63 | 3.17 | -0.05 | -0.05 | -0.19 | 0.73 | 1.71 | 0.25 | 1.10 | -0.40 | -0.62 | 1.834 | 0.244 | 16.34 | 10.3 |
| 6.7 | 3.20 | 3.75 | 3.40 | -0.34 | -0.03 | -0.09 | 0.06 | 0.29 | 0.20 | -0.06 | -0.01 | 0.00 | 1.858 | 0.049 | 3.33 | 9.0 |
| 6.8 | 3.14 | 3.92 | 3.25 | -0.10 | -0.18 | -0.37 | 0.30 | 0.99 | 0.46 | -0.09 | 0.11 | -0.18 | 1.860 | 0.157 | 10.80 | 9.3 |
| 6.9 | 2.93 | 3.46 | 2.81 | -0.19 | 0.09 | -0.14 | 0.29 | 1.60 | 0.45 | -0.15 | 0.07 | -0.37 | 1.766 | 0.221 | 15.45 | 8.5 |
| 7.0 | 3.00 | 2.20 | 2.84 | 0.04 | -0.06 | 0.12 | 0.23 | 2.06 | 0.34 | -0.22 | 0.10 | -0.41 | 1.658 | 0.264 | 18.72 | 8.5 |
| 7.1 | 3.09 | 2.70 | 3.18 | -0.06 | -0.07 | 0.03 | 0.54 | 0.37 | 0.57 | 0.00 | -0.29 | 0.04 | 1.736 | 0.142 | 10.20 | 7.5 |
| 7.2 | 3.26 | 3.17 | 3.18 | 0.00 | 0.06 | -0.20 | 0.32 | 2.05 | 0.66 | -0.06 | 0.00 | -0.43 | 1.811 | 0.278 | 20.30 | 9.7 |
| 7.3 | 3.19 | 1.90 | 2.86 | 0.03 | -0.04 | 0.10 | 0.35 | 0.63 | 0.48 | 0.00 | 0.11 | -0.21 | 1.634 | 0.148 | 10.97 | 6.2 |
| 7.4 | 3.08 | 2.37 | 2.68 | 0.09 | -0.16 | 0.05 | 0.46 | 0.82 | 0.53 | 0.05 | 0.03 | -0.26 | 1.657 | 0.182 | 13.69 | 6.7 |
| 7.5 | 3.20 | 2.17 | 2.84 | 0.00 | -0.19 | 0.13 | 0.56 | 0.34 | 0.54 | 0.09 | -0.28 | -0.20 | 1.660 | 0.144 | 10.94 | 6.4 |
| 7.6 | 3.14 | 2.51 | 2.93 | -0.04 | -0.01 | 0.04 | 0.33 | 0.18 | 0.20 | 0.04 | -0.07 | -0.10 | 1.693 | 0.070 | 5.38 | 6.7 |
| 7.7 | 3.58 | 2.52 | 2.95 | 0.08 | -0.08 | 0.18 | 0.33 | 0.36 | 0.30 | 0.10 | -0.06 | -0.20 | 1.740 | 0.094 | 7.35 | 7.4 |
| 7.8 | 3.46 | 2.58 | 3.00 | -0.14 | -0.01 | 0.12 | 0.97 | 0.31 | 0.35 | 0.19 | -0.20 | -0.10 | 1.744 | 0.157 | 12.40 | 7.7 |
| 7.9 | 3.30 | 2.46 | 2.76 | -0.21 | 0.22 | 0.37 | 0.69 | 0.32 | 0.41 | 0.08 | -0.20 | -0.18 | 1.691 | 0.140 | 11.22 | 6.9 |
| 8.0 | 3.80 | 2.67 | 2.95 | -0.21 | 0.36 | 0.19 | 1.02 | 0.30 | 0.49 | 0.08 | -0.08 | -0.14 | 1.780 | 0.170 | 13.77 | 8.2 |
| 8.1 | 2.37 | 2.73 | 3.04 | -0.12 | 0.11 | 0.23 | 2.08 | 0.40 | 0.49 | 0.12 | 0.30 | -0.15 | 1.673 | 0.296 | 24.27 | 8.4 |
| 8.2 | 2.25 | 2.86 | 3.03 | -0.10 | -0.18 | 0.17 | 0.52 | 0.18 | 0.33 | 0.03 | 0.14 | -0.06 | 1.651 | 0.104 | 8.64 | 6.3 |
| 8.3 | 2.81 | 2.91 | 3.11 | -0.09 | -0.12 | 0.23 | 0.38 | 0.33 | 0.35 | 0.05 | 0.03 | -0.09 | 1.718 | 0.103 | 8.63 | 7.1 |
| 8.4 | 3.20 | 3.08 | 3.40 | -0.08 | 0.01 | 0.21 | 0.69 | 0.35 | 0.47 | 0.02 | 0.07 | -0.07 | 1.801 | 0.139 | 11.84 | 8.4 |
| 8.5 | 2.72 | 3.00 | 3.25 | -0.07 | -0.14 | 0.23 | 0.76 | 0.51 | 0.61 | 0.09 | 0.15 | 0.10 | 1.737 | 0.180 | 15.49 | 7.7 |
| 8.6 | 3.13 | 3.06 | 3.34 | -0.07 | -0.18 | 0.15 | 0.61 | 0.43 | 0.66 | 0.09 | -0.02 | 0.09 | 1.789 | 0.158 | 13.81 | 8.3 |
| 8.7 | 2.98 | 3.09 | 2.85 | -0.14 | -0.20 | 0.02 | 0.65 | 0.45 | 0.79 | 0.05 | 0.04 | 0.04 | 1.734 | 0.182 | 16.01 | 7.7 |
| 8.8 | 2.97 | 3.12 | 3.19 | -0.18 | -0.12 | 0.08 | 0.56 | 0.54 | 0.51 | -0.01 | 0.00 | -0.06 | 1.766 | 0.152 | 13.56 | 7.9 |
| 8.9 | 3.10 | 3.15 | 3.28 | -0.16 | -0.11 | 0.14 | 0.59 | 0.54 | 0.55 | 0.05 | -0.07 | -0.08 | 1.789 | 0.158 | 14.22 | 8.3 |
| 9.0 | 3.18 | 3.19 | 3.47 | -0.18 | -0.05 | 0.16 | 0.62 | 0.62 | 0.72 | 0.06 | 0.00 | 0.02 | 1.820 | 0.180 | 16.39 | 8.8 |
| 9.1 | 3.29 | 3.23 | 3.30 | -0.21 | -0.09 | 0.04 | 0.51 | 0.65 | 0.69 | -0.02 | 0.08 | 0.06 | 1.817 | 0.170 | 15.68 | 8.7 |
| 9.2 | 3.27 | 3.20 | 3.47 | -0.21 | -0.13 | 0.09 | 0.75 | 0.66 | 0.74 | -0.03 | 0.05 | -0.03 | 1.831 | 0.196 | 18.28 | 9.1 |
| 9.3 | 3.39 | 3.23 | 3.55 | -0.19 | -0.10 | 0.14 | 0.69 | 0.68 | 1.11 | -0.08 | 0.04 | -0.05 | 1.855 | 0.223 | 20.99 | 9.5 |
| 9.4 | 3.43 | 3.37 | 3.32 | -0.15 | -0.11 | 0.13 | 0.83 | 0.66 | 0.95 | -0.08 | 0.02 | -0.05 | 1.849 | 0.220 | 20.95 | 9.4 |
| 9.5 | 3.48 | 3.45 | 3.48 | -0.12 | -0.14 | 0.21 | 0.85 | 0.86 | 0.95 | -0.09 | 0.04 | -0.08 | 1.878 | 0.235 | 22.66 | 9.9 |
| 9.6 | 3.34 | 3.37 | 3.46 | -0.09 | -0.08 | 0.24 | 0.91 | 0.84 | 1.10 | -0.04 | 0.05 | 0.05 | 1.859 | 0.255 | 24.83 | 9.7 |
| 9.7 | 3.45 | 3.41 | 3.44 | -0.18 | -0.10 | 0.27 | 1.00 | 0.94 | 1.44 | 0.00 | 0.08 | 0.04 | 1.878 | 0.300 | 29.48 | 10.3 |
| 9.8 | 3.38 | 3.40 | 3.24 | -0.18 | -0.26 | 0.22 | 1.04 | 1.05 | 1.27 | -0.06 | 0.16 | 0.20 | 1.852 | 0.303 | 30.05 | 10.0 |
| 9.9 | 3.59 | 3.45 | 3.41 | -0.23 | -0.37 | 0.25 | 0.87 | 1.08 | 1.34 | -0.02 | 0.00 | 0.19 | 1.888 | 0.291 | 29.21 | 10.4 |
| 10.0 | 3.68 | 3.36 | 3.36 | -0.23 | -0.23 | 0.12 | 1.12 | 1.11 | 1.24 | -0.14 | -0.07 | 0.27 | 1.887 | 0.307 | 31.11 | 10.4 |
| 10.1 | 3.72 | 3.45 | 3.32 | -0.29 | -0.24 | 0.14 | 1.31 | 1.21 | 1.47 | -0.14 | -0.10 | 0.21 | 1.902 | 0.349 | 35.77 | 10.9 |
| 10.2 | 3.43 | 3.34 | 3.11 | -0.07 | -0.16 | -0.04 | 1.36 | 1.17 | 1.34 | -0.25 | -0.03 | 0.19 | 1.848 | 0.348 | 35.98 | 10.3 |
| 10.3 | 3.54 | 3.42 | 3.01 | -0.07 | -0.21 | -0.05 | 1.17 | 1.18 | 1.19 | -0.09 | 0.07 | 0.09 | 1.851 | 0.318 | 33.23 | 10.1 |
| 10.4 | 3.62 | 3.35 | 3.18 | -0.15 | -0.34 | -0.05 | 1.41 | 1.35 | 1.23 | -0.12 | -0.13 | 0.16 | 1.873 | 0.355 | 37.45 | 10.6 |
| 10.5 | 3.74 | 3.31 | 3.32 | -0.10 | -0.29 | -0.06 | 1.43 | 1.31 | 1.30 | -0.11 | -0.20 | 0.13 | 1.893 | 0.356 | 37.89 | 10.8 |
| 10.6 | 4.00 | 3.53 | 3.69 | -0.32 | -0.39 | 0.02 | 1.49 | 1.13 | 1.12 | -0.19 | -0.22 | 0.06 | 1.960 | 0.318 | 34.19 | 11.5 |
| 10.7 | 3.50 | 3.45 | 3.15 | 0.04 | 0.06 | -0.20 | 1.57 | 1.19 | 1.35 | -0.21 | -0.13 | 0.04 | 1.871 | 0.366 | 39.70 | 10.7 |
| 10.8 | 3.64 | 3.74 | 3.31 | -0.01 | -0.09 | -0.06 | 1.88 | 1.36 | 1.62 | -0.28 | -0.09 | 0.10 | 1.934 | 0.419 | 45.83 | 12.0 |
| 10.9 | 3.76 | 3.75 | 3.48 | -0.15 | -0.35 | -0.07 | 1.85 | 1.58 | 1.45 | -0.15 | -0.08 | 0.14 | 1.958 | 0.415 | 45.87 | 12.2 |
| 11.0 | 4.03 | 4.11 | 3.71 | -0.19 | -0.54 | 0.02 | 2.07 | 1.69 | 2.03 | -0.22 | -0.26 | 0.17 | 2.042 | 0.473 | 52.69 | 13.8 |
| 11.1 | 4.10 | 4.50 | 3.66 | -0.42 | -0.51 | -0.17 | 1.81 | 1.87 | 1.59 | -0.32 | -0.27 | 0.17 | 2.066 | 0.425 | 47.86 | 13.6 |
| 11.2 | 3.59 | 3.31 | 3.74 | 0.24 | -0.53 | -0.25 | 1.91 | 1.91 | 1.88 | -0.06 | -0.41 | 0.04 | 1.946 | 0.488 | 55.42 | 12.7 |
| 11.3 | 3.60 | 4.33 | 4.00 | -0.20 | -0.30 | -0.35 | 2.49 | 2.20 | 2.10 | -0.08 | -0.54 | 0.01 | 2.067 | 0.547 | 62.67 | 14.8 |
| 11.4 | 3.31 | 3.00 | 2.92 | 0.32 | 0.20 | -0.23 | 2.61 | 2.69 | 2.18 | -0.25 | -0.39 | -0.11 | 1.876 | 0.665 | 76.88 | 14.0 |
| 11.5 | 3.58 | 3.61 | 2.90 | 0.08 | 0.27 | -0.36 | 2.23 | 2.64 | 2.23 | -0.21 | -0.43 | -0.20 | 1.934 | 0.612 | 71.30 | 14.0 |
| 11.6 | 3.69 | 2.15 | 3.17 | 0.25 | -0.13 | -0.02 | 2.94 | 3.63 | 2.71 | -0.60 | -0.38 | -0.41 | 1.913 | 0.808 | 95.04 | 16.7 |
| 11.7 | 2.71 | 1.98 | 2.83 | 0.49 | 0.16 | 0.27 | 3.16 | 2.93 | 2.73 | -0.32 | -0.56 | -0.45 | 1.784 | 0.824 | 97.69 | 15.9 |
| 11.8 | 3.19 | 1.89 | 1.84 | 0.31 | 0.30 | 0.32 | 2.53 | 2.23 | 2.38 | 0.01 | -0.30 | -0.11 | 1.677 | 0.709 | 84.82 | 13.0 |
| 11.9 | 2.62 | 2.22 | 2.31 | 0.15 | 0.45 | 0.24 | 3.18 | 2.59 | 2.49 | 0.16 | -0.19 | -0.01 | 1.736 | 0.793 | 95.67 | 14.5 |
| 12.0 | 2.57 | 2.50 | 2.62 | -0.06 | 0.42 | 0.13 | 2.97 | 2.97 | 2.43 | -0.13 | -0.25 | -0.19 | 1.782 | 0.782 | 95.14 | 14.8 |
| 12.1 | 2.60 | 2.03 | 2.31 | 0.15 | 0.27 | 0.28 | 3.36 | 2.46 | 2.49 | -0.34 | -0.14 | -0.04 | 1.721 | 0.805 | 98.72 | 14.6 |
| 12.2 | 1.49 | 2.06 | 2.43 | 0.41 | 0.15 | 0.30 | 3.26 | 2.47 | 2.49 | -0.39 | 0.04 | 0.00 | 1.640 | 0.836 | 103.31 | 15.0 |
| 12.3 | 1.75 | 2.23 | 2.28 | 0.26 | 0.18 | 0.26 | 2.71 | 2.47 | 2.53 | -0.19 | 0.01 | 0.21 | 1.643 | 0.781 | 97.41 | 13.7 |
| 12.4 | 1.91 | 2.09 | 2.22 | 0.25 | 0.20 | 0.22 | 2.77 | 2.32 | 2.49 | -0.02 | -0.02 | 0.09 | 1.635 | 0.773 | 97.13 | 13.4 |
| 12.5 | 1.80 | 2.07 | 2.22 | 0.15 | 0.27 | 0.24 | 2.66 | 2.49 | 2.36 | -0.16 | -0.04 | 0.19 | 1.621 | 0.771 | 97.71 | 13.3 |
| 12.6 | 1.76 | 2.04 | 2.27 | 0.28 | 0.06 | 0.14 | 2.92 | 2.55 | 2.47 | -0.29 | 0.06 | 0.29 | 1.636 | 0.809 | 103.32 | 14.1 |
| 12.7 | 1.34 | 1.77 | 1.84 | 0.13 | 0.04 | 0.03 | 2.67 | 2.26 | 2.28 | -0.23 | -0.01 | 0.21 | 1.511 | 0.795 | 102.37 | 13.0 |
| 12.8 | 1.43 | 2.06 | 2.04 | 0.10 | 0.11 | 0.09 | 2.42 | 2.19 | 2.27 | -0.01 | -0.16 | 0.24 | 1.547 | 0.741 | 96.18 | 12.2 |
| 12.9 | 1.62 | 2.08 | 2.08 | 0.20 | 0.11 | -0.06 | 2.30 | 2.29 | 2.29 | -0.19 | -0.09 | 0.30 | 1.570 | 0.731 | 95.51 | 12.1 |
| 13.0 | 1.59 | 1.98 | 2.04 | 0.20 | 0.15 | -0.10 | 2.25 | 2.34 | 2.31 | -0.07 | 0.01 | 0.17 | 1.555 | 0.740 | 97.45 | 12.2 |
| 13.1 | 1.70 | 1.94 | 1.97 | 0.12 | 0.07 | -0.02 | 2.33 | 2.41 | 2.38 | -0.11 | -0.17 | 0.10 | 1.564 | 0.759 | 100.78 | 12.5 |
| 13.2 | 1.70 | 1.98 | 2.12 | 0.22 | 0.17 | 0.05 | 2.26 | 2.45 | 2.38 | 0.02 | 0.05 | 0.33 | 1.579 | 0.749 | 100.25 | 12.5 |
| 13.3 | 1.86 | 1.95 | 2.07 | 0.35 | 0.23 | -0.03 | 2.02 | 2.26 | 2.18 | -0.01 | -0.03 | 0.18 | 1.561 | 0.691 | 93.16 | 11.4 |
| 13.4 | 1.91 | 1.54 | 2.11 | 0.09 | 0.01 | -0.18 | 2.23 | 2.24 | 2.25 | 0.00 | -0.08 | 0.06 | 1.543 | 0.727 | 98.73 | 11.9 |
| 13.5 | 1.89 | 1.94 | 2.45 | 0.36 | 0.33 | 0.06 | 2.35 | 2.19 | 2.26 | -0.01 | -0.06 | 0.19 | 1.609 | 0.705 | 96.42 | 12.2 |
| 13.6 | 1.76 | 1.66 | 1.41 | 0.04 | -0.34 | -0.52 | 2.76 | 2.42 | 3.54 | 0.48 | 0.74 | 0.66 | 1.571 | 0.925 | 127.49 | 15.9 |
| 13.7 | 2.01 | 1.97 | 1.88 | -0.01 | -0.30 | -0.48 | 2.25 | 2.38 | 2.30 | 0.02 | -0.06 | 0.17 | 1.578 | 0.732 | 101.63 | 12.5 |
| 13.8 | 2.98 | 2.14 | 2.67 | 0.22 | -0.70 | -0.35 | 2.80 | 2.28 | 2.67 | -0.05 | -0.29 | 0.16 | 1.769 | 0.730 | 102.13 | 13.9 |
| 13.9 | 1.48 | 2.41 | 1.92 | 0.04 | 0.25 | -0.71 | 2.32 | 2.11 | 2.24 | -0.02 | -0.14 | -0.03 | 1.562 | 0.711 | 100.17 | 12.4 |
| 14.0 | 1.94 | 1.93 | 1.96 | -0.08 | 0.04 | -0.01 | 2.40 | 2.66 | 2.65 | 0.03 | -0.18 | -0.39 | 1.606 | 0.800 | 113.52 | 13.5 |
| 14.1 | 1.58 | 2.97 | 0.99 | -1.09 | 1.54 | -0.30 | 3.27 | 3.79 | 2.79 | -1.26 | 0.51 | -0.86 | 1.675 | 0.979 | 139.97 | 20.4 |
| 14.2 | 1.88 | 1.95 | 1.70 | 0.72 | 0.61 | 0.36 | 2.42 | 2.41 | 2.66 | -0.32 | 0.23 | -0.37 | 1.573 | 0.794 | 114.32 | 14.3 |
| 14.3 | 0.18 | 0.34 | 1.25 | -0.37 | -0.49 | -0.12 | 2.34 | 2.19 | 2.35 | 0.04 | -0.02 | 0.06 | 1.216 | 0.943 | 136.61 | 17.5 |
| 14.4 | 1.18 | 1.35 | 1.67 | 0.13 | 0.05 | 0.28 | 2.05 | 2.00 | 2.38 | 0.03 | -0.08 | -0.06 | 1.407 | 0.762 | 111.25 | 11.9 |
| 14.5 | 0.94 | 0.68 | 0.24 | -0.21 | -0.36 | -0.86 | 2.91 | 3.14 | 4.25 | 0.53 | 0.81 | 1.31 | 1.434 | 1.198 | 176.06 | 20.9 |
| 14.6 | 1.11 | 1.27 | 0.97 | -0.08 | -0.16 | -0.30 | 2.15 | 2.21 | 2.43 | 0.03 | -0.22 | -0.11 | 1.349 | 0.839 | 124.17 | 13.5 |
| 14.7 | 1.14 | 1.30 | 0.90 | 0.01 | 0.04 | -0.13 | 2.09 | 2.23 | 2.44 | -0.14 | -0.15 | -0.07 | 1.347 | 0.837 | 124.72 | 13.3 |
| 14.8 | 1.11 | 1.25 | 0.99 | 0.09 | 0.06 | -0.09 | 2.13 | 2.26 | 2.31 | -0.07 | -0.11 | -0.10 | 1.344 | 0.830 | 124.52 | 13.1 |
| 14.9 | 1.17 | 1.38 | 0.99 | 0.06 | 0.09 | -0.18 | 2.23 | 2.24 | 2.30 | -0.05 | 0.02 | -0.02 | 1.366 | 0.826 | 124.72 | 13.1 |
| 15.0 | 1.10 | 1.28 | 1.04 | 0.13 | 0.04 | -0.07 | 2.10 | 2.22 | 2.17 | -0.19 | -0.10 | -0.12 | 1.339 | 0.809 | 122.94 | 12.6 |
| 15.1 | 1.35 | 1.41 | 1.23 | 0.23 | 0.01 | -0.08 | 2.05 | 2.36 | 2.22 | -0.05 | -0.10 | -0.08 | 1.398 | 0.791 | 121.05 | 12.4 |
| 15.5 | 1.28 | 1.20 | 1.10 | 0.18 | 0.07 | -0.10 | 2.10 | 2.23 | 1.91 | 0.11 | -0.10 | -0.01 | 1.341 | 0.777 | 121.99 | 11.9 |
| 16.0 | 0.99 | 1.15 | 1.10 | 0.12 | 0.04 | -0.17 | 2.18 | 1.97 | 2.10 | 0.11 | -0.06 | -0.21 | 1.309 | 0.797 | 129.23 | 12.3 |
| 16.5 | 1.00 | 0.97 | 0.97 | -0.02 | 0.05 | -0.03 | 2.12 | 2.16 | 1.98 | 0.13 | -0.04 | -0.07 | 1.282 | 0.815 | 136.22 | 12.6 |
| 17.0 | 0.89 | 0.93 | 1.18 | -0.08 | 0.20 | 0.01 | 2.21 | 2.06 | 2.02 | 0.20 | 0.00 | -0.11 | 1.288 | 0.813 | 140.16 | 12.7 |
| 17.5 | 0.97 | 0.75 | 0.88 | -0.15 | 0.17 | -0.04 | 2.29 | 2.02 | 2.15 | 0.09 | 0.06 | -0.12 | 1.263 | 0.854 | 151.39 | 13.7 |
| 18.0 | 0.49 | 0.84 | 0.69 | 0.00 | 0.11 | 0.13 | 2.27 | 2.06 | 2.07 | 0.04 | 0.00 | -0.09 | 1.206 | 0.884 | 161.27 | 14.7 |
| 18.5 | 0.32 | 0.69 | 0.71 | 0.06 | -0.01 | 0.16 | 1.96 | 2.09 | 1.91 | -0.01 | 0.04 | -0.02 | 1.149 | 0.864 | 162.09 | 14.5 |
| 19.0 | 0.27 | 0.45 | 0.38 | -0.03 | 0.12 | 0.13 | 1.92 | 2.15 | 2.03 | 0.03 | 0.02 | 0.07 | 1.103 | 0.922 | 177.52 | 16.5 |
| 19.5 | 0.25 | 0.25 | 0.22 | -0.10 | 0.10 | 0.05 | 1.88 | 1.98 | 1.99 | -0.01 | 0.07 | 0.03 | 1.050 | 0.929 | 183.66 | 17.2 |
| 20.0 | 0.11 | 0.15 | -0.03 | -0.05 | -0.02 | 0.02 | 1.63 | 1.69 | 1.64 | -0.06 | 0.08 | 0.09 | 0.930 | 0.889 | 180.14 | 17.7 |
| 20.5 | 0.07 | 0.07 | 0.09 | 0.04 | 0.07 | 0.01 | 1.48 | 1.52 | 1.62 | -0.02 | 0.09 | 0.08 | 0.899 | 0.855 | 177.71 | 17.2 |
| 21.0 | -0.16 | -0.16 | -0.20 | 0.04 | 0.00 | -0.01 | 1.29 | 1.41 | 1.33 | 0.02 | 0.12 | 0.02 | 0.769 | 0.875 | 186.13 | 21.1 |
| 21.5 | 0.05 | -0.08 | -0.07 | 0.03 | -0.03 | 0.00 | 1.14 | 1.21 | 1.22 | 0.06 | 0.02 | 0.03 | 0.762 | 0.783 | 170.58 | 18.0 |
| 22.0 | -0.01 | 0.07 | -0.01 | -0.02 | -0.02 | -0.04 | 1.10 | 1.09 | 1.09 | 0.04 | 0.01 | -0.01 | 0.746 | 0.734 | 163.68 | 16.8 |
| 22.5 | 0.04 | 0.10 | 0.00 | -0.03 | -0.01 | 0.00 | 0.97 | 1.01 | 0.95 | 0.05 | 0.04 | -0.01 | 0.717 | 0.682 | 155.56 | 16.0 |
| 23.0 | 0.01 | 0.11 | 0.02 | -0.02 | -0.02 | 0.01 | 0.92 | 0.97 | 0.88 | 0.05 | 0.00 | 0.01 | 0.697 | 0.662 | 154.25 | 16.0 |
| 23.5 | 0.06 | 0.05 | 0.10 | -0.06 | -0.02 | -0.02 | 0.83 | 0.96 | 0.79 | -0.01 | 0.02 | 0.05 | 0.684 | 0.628 | 149.59 | 15.3 |
| 24.0 | 0.10 | 0.09 | 0.07 | -0.05 | -0.02 | -0.03 | 0.75 | 0.83 | 0.76 | -0.03 | -0.02 | -0.01 | 0.659 | 0.590 | 143.53 | 15.0 |
| 24.5 | 0.12 | 0.09 | 0.09 | -0.04 | -0.01 | 0.00 | 0.76 | 0.76 | 0.72 | 0.00 | -0.02 | 0.02 | 0.652 | 0.572 | 142.06 | 14.7 |
| 25.0 | 0.11 | 0.09 | 0.13 | -0.03 | 0.00 | -0.01 | 0.72 | 0.70 | 0.64 | -0.05 | 0.02 | -0.01 | 0.634 | 0.543 | 137.63 | 14.6 |

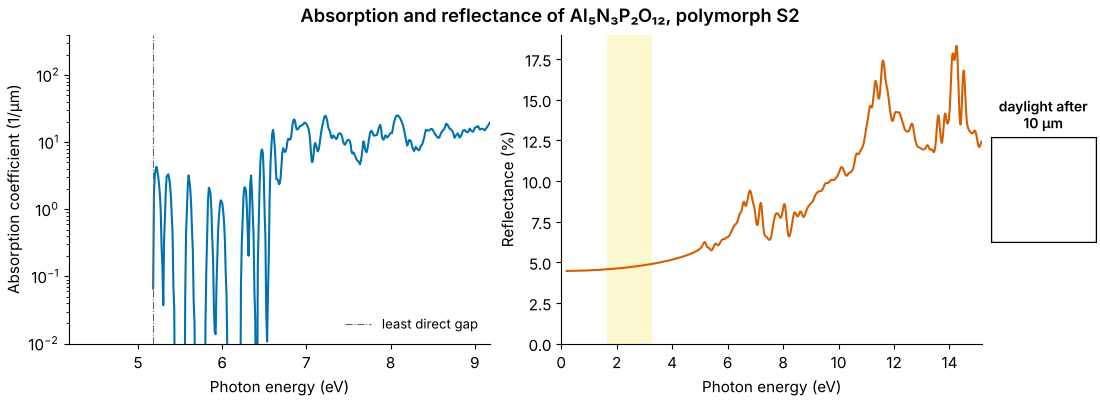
The absorption coefficient of the mean permittivity (left), and the reflectance face on as a mean over polarisations, smoothed by 0.05 eV (middle), moved up by 1.30 eV to HSE06's gap. Yellow marks the visible range. The square is the colour of daylight after 10 µm of the crystal, with no loss to reflection.

Daylight that has passed 10 µm of the crystal has the CIELAB coordinates L* 100, a* 0, b* 0, which is colourless. With no shift it has L* 100, a* 0, b* 0, which is colourless. Daylight and the eye are the CIE's standards, D65 and the observer of 1931.

These are the most prominent peaks of the mean ε₂ between bands below 15 eV, after smoothing by 0.1 eV. The shares are those of the transitions within 0.25 eV of each, by the shells on which they start and end.

| Energy (eV) | ε₂ | Largest shares |
| --- | --- | --- |
| 6.92 | 0.77 | O p → N p 34%, O p → O p 12% and O p → O s 11% |
| 8.06 | 0.71 | O p → N p 37%, O p → O p 13% and O p → O s 10% |
| 11.64 | 3.08 | O p → O p 21%, O p → N p 16% and N p → N p 14% |
| 14.14 | 2.94 | O p → O p 26%, N s → N p 11% and O p → Al p 10% |

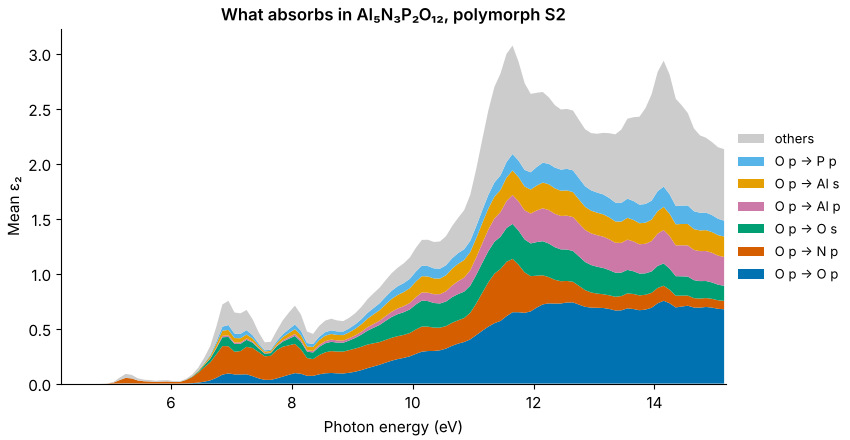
The mean ε₂, moved up by 1.30 eV to HSE06's gap, smoothed by 0.1 eV and split by the shells on which its transitions start and end. The shares are those at the coarser mesh's points, by the states' weights in the atoms' spheres.

#### Energy loss and films

A fast electron loses energy in proportion to −Im(1/ε), which peaks at a plasmon, where ε₁ passes through zero. A peak at which ε₁ stays far from zero comes from transitions between bands, and the main plasmon can lie above the range shown. Local fields, which are left out, move such peaks, and transitions above 30 eV count here only by their static part. The curve is highest near the end of its range, and isn't reliable there, since local fields can damp such a rise strongly and the calculated bands are running out.

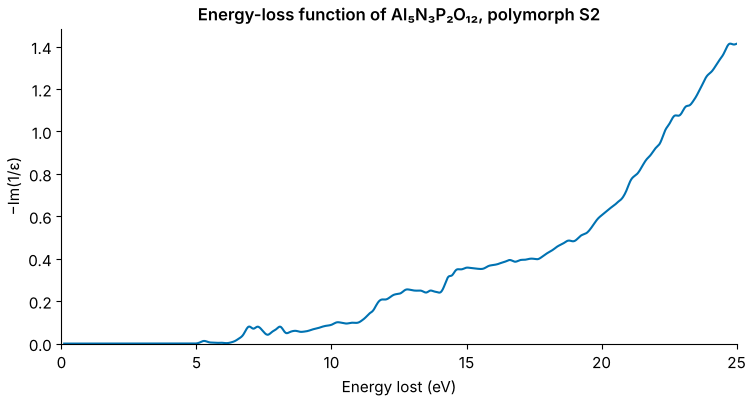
The loss function of the mean permittivity, as fast electrons would see it at small angles, moved up by 1.30 eV to HSE06's gap, smoothed by 0.1 eV.

A free-standing film of thickness d passes the share |(1 − r²) e^(iδ) / (1 − r² e^(2iδ))|² of the light, with r = (√ε − 1)/(√ε + 1) and δ = 2π √ε d/λ. The table gives it in %, for the mean permittivity.

| Wavelength (nm) | 50 nm | 200 nm | 1000 nm |
| --- | --- | --- | --- |
| 193 | 97.4 | 79.5 | 65.5 |
| 248 | 83.2 | 82.2 | 92.2 |
| 355 | 82.4 | 91.4 | 96.4 |
| 405 | 84.2 | 82.7 | 88.9 |
| 486 | 87.1 | 89.0 | 84.2 |
| 589 | 90.1 | 99.5 | 90.3 |
| 656 | 91.6 | 99.4 | 89.0 |
| 1064 | 96.3 | 84.3 | 97.9 |
| 1550 | 98.2 | 85.0 | 100.0 |
| 2500 | 99.3 | 91.3 | 92.1 |

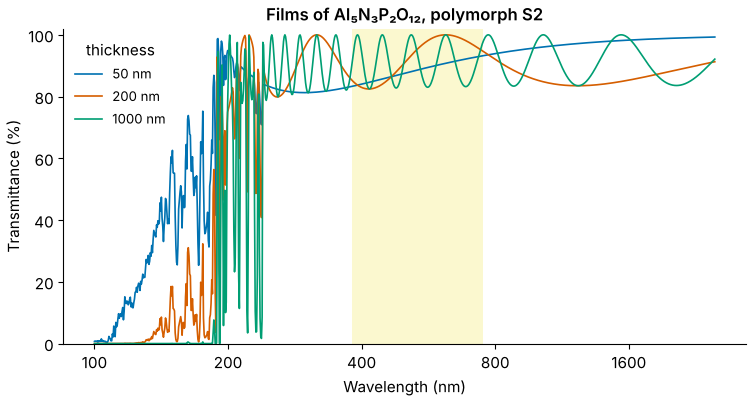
The transmittance of free-standing films of fine grains, with their interference fringes, moved up by 1.30 eV to HSE06's gap. Yellow marks the visible range.

#### Refractive index

Under the gap the principal indices are the roots of the tensor's eigenvalues, and the birefringence is the greatest less the least. The lattice's part, which lowers the index in the infrared, is left out.

| Wavelength (nm) | Least | Middle | Greatest | Mean | Birefringence |
| --- | --- | --- | --- | --- | --- |
| 248 | 1.608 | 1.642 | 1.657 | 1.636 | 0.048 |
| 355 | 1.554 | 1.579 | 1.588 | 1.574 | 0.034 |
| 405 | 1.545 | 1.569 | 1.578 | 1.564 | 0.033 |
| 486 | 1.537 | 1.559 | 1.569 | 1.555 | 0.032 |
| 589 | 1.531 | 1.552 | 1.562 | 1.548 | 0.031 |
| 656 | 1.528 | 1.550 | 1.560 | 1.546 | 0.031 |
| 1064 | 1.523 | 1.543 | 1.553 | 1.540 | 0.031 |
| 1550 | 1.521 | 1.541 | 1.551 | 1.538 | 0.030 |
| 2500 | 1.520 | 1.540 | 1.550 | 1.537 | 0.030 |
| 5000 | 1.519 | 1.539 | 1.550 | 1.536 | 0.030 |

The Abbe number is (n₅₈₉ − 1)/(n₄₈₆ − n₆₅₆) = 0.5485/0.00881 = 62. Infrared phonons and excitons, which are missing, would both lower it.

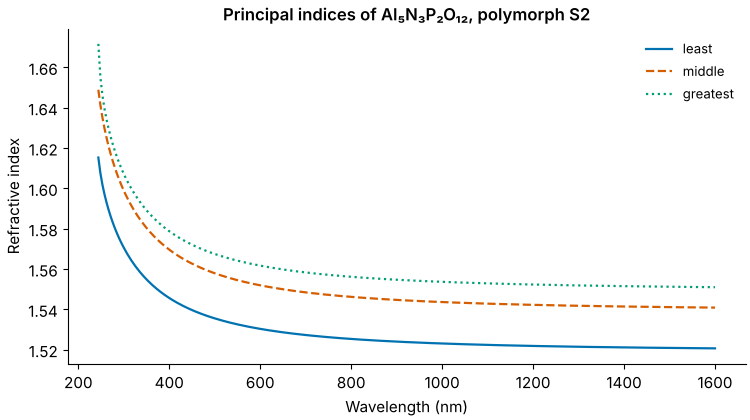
The three principal refractive indices where the crystal doesn't absorb by direct transitions, moved up by 1.30 eV to HSE06's gap. The lattice's part is left out.

Up to 3.89 eV the mean permittivity fits Sellmeier's form n² = 1.6190 + 0.7401 λ²/(λ² − 0.01724), with λ in µm, and misses by 6.9e-05 as a root mean square. From it come the group index, n − λ dn/dλ, and the dispersion of the group velocity, λ³/(2πc²) d²n/dλ². The lattice's part, which turns the dispersion negative in the infrared, is left out.

| Wavelength (nm) | Index | Group index | Dispersion (fs²/mm) |
| --- | --- | --- | --- |
| 355 | 1.574 | 1.660 | 194 |
| 405 | 1.564 | 1.626 | 153 |
| 486 | 1.555 | 1.595 | 114 |
| 589 | 1.549 | 1.575 | 88 |
| 656 | 1.546 | 1.567 | 76 |
| 1064 | 1.540 | 1.547 | 43 |
| 1550 | 1.538 | 1.541 | 29 |
| 2500 | 1.537 | 1.538 | 18 |

#### Excitons

The band structure's run gave the edges' curvatures along x, y and z, as inverse masses in units of the free electron's: 0.131, 0.031, 0.058 for holes and 0.147, 0.026, 0.037 for electrons. Their means are 0.073 and 0.070, so the reduced mass is μ = 1/(0.073 + 0.070) = 6.977. With the electronic permittivity ε = 2.36, the hydrogen model binds an exciton by 13.606 eV × μ/ε² = 17056 meV, at a radius of 0.529 Å × ε/μ = 0.2 Å. That radius is under 8 Å, the least at which the model is trusted here, so the number only says that the exciton is tightly bound.

#### Error bars

Each value was found again from the coarser mesh's spectrum, and with the gap raised by its own error bar. Its error bar is the root of the sum of the two changes' squares. That covers the sampling of the Brillouin zone alone. The last column has each value with r²SCAN+rVV10's own gap, and so shows how much it hangs on the functional. Neither covers excitons, local fields or the lattice's motion.

|  | Finer mesh | Coarser mesh | Gap raised by its error bar | ± | With no shift |
| --- | --- | --- | --- | --- | --- |
| Mean electronic permittivity after the shift | 2.359 | 2.360 | 2.358 | 0.001 | 2.506 |
| Least principal permittivity | 2.308 | 2.309 | 2.307 | 0.001 | 2.446 |
| Greatest principal permittivity | 2.400 | 2.401 | 2.399 | 0.001 | 2.552 |
| Mean index at 589 nm | 1.5485 | 1.5488 | 1.5481 | 0.0005 | 1.6018 |
| Birefringence at 589 nm without local fields | 0.0314 | 0.0314 | 0.0314 | 0.0000 | 0.0359 |
| Abbe number | 62.2 | 62.3 | 62.4 | 0.2 | 43.8 |
| Energy at which absorption first reaches 1 per µm (eV) | 5.186 | 5.188 | 5.191 | 0.006 | 3.885 |
| Absorption 0.5 eV above the least direct gap (1/µm) | 0.00 | 0.00 | 0.00 | 0.00 | 0.00 |
| Absorption 1 eV above the least direct gap (1/µm) | 0.00 | 0.00 | 0.00 | 0.00 | 0.00 |
| Reflectance at 589 nm (%) | 4.63 | 4.64 | 4.63 | 0.01 | 5.35 |

The error bar of HSE06's gaps is the 0.0104 eV between its two meshes, and covers the mesh alone.

#### Limits

The shift rests on HSE06. Another hybrid can give another gap, which the error bars don't cover.

The exciton's radius is too small for the hydrogen model, so its binding is only a rough size.

Local fields differ between the axes, so they can change the birefringence by far more than its error bar here. A self-consistent response to a field includes them, and this spectrum doesn't.



Further known sources of error: the limited number of empty bands.

## Carrier masses of Al5N3P2O12 (S2)

The bands are VASP's, in r²SCAN, with a Hubbard U where the polymorph has one.

The values are those of state S2, which stands for the polymorph.

### The bands

The cell, in Å, is the one relaxed in r²SCAN+rVV10, with 44 atoms. Tensors below are in its Cartesian frame, directions in square brackets are the nearest short multiples of its vectors, within 8°, and k-points are fractions of its reciprocal vectors.

```
    7.3867     0.0009    -0.0005
    2.8225     8.5505     0.0004
    2.9467     0.6295     8.7726
```

The density was found in r²SCAN without spin–orbit coupling, in VASP, with plane waves to 500 eV on a 4×3×3 mesh. rVV10, which serves the forces, is left out.

VASP printed these iterations, with the energy, its change and the residuals:

```
       N       E                     dE             d eps       ncg     rms          rms(c)
DAV:   1    -0.412724992125E+03   -0.41272E+03   -0.88609E+00  7960   0.157E+01    0.552E+00
DAV:   2    -0.412679256948E+03    0.45735E-01   -0.36735E-01  8672   0.284E+00    0.441E+00
DAV:   3    -0.412680929601E+03   -0.16727E-02   -0.17020E-01  8840   0.142E+00    0.708E-01
DAV:   4    -0.412673900767E+03    0.70288E-02   -0.53715E-02  8792   0.111E+00    0.644E-01
DAV:   5    -0.412673377913E+03    0.52285E-03   -0.34515E-03  8120   0.251E-01    0.119E-01
DAV:   6    -0.412673339257E+03    0.38656E-04   -0.55331E-04  9008   0.141E-01    0.106E-01
DAV:   7    -0.412673311799E+03    0.27457E-04   -0.80948E-05  4656   0.415E-02    0.254E-02
DAV:   8    -0.412673319437E+03   -0.76382E-05   -0.19214E-05  4184   0.409E-02
   1 F= -.41267332E+03 E0= -.41267332E+03  d E =-.126381E-23
```

Transport needs the bands' slopes within a few kT of each edge, which a uniform mesh smooths over where a valley is narrow. So the levels were found on a 6×6×6 mesh. No band bends sharply enough near an edge to need a finer spacing there. The mesh has 112 distinct k-points. 2 valence and 6 conduction bands come within 1.2 eV of the edges, and BoltzTraP2 fitted each by a Fourier series that reaches 97 Å in real space. The density, the levels and the fit took 2162 s on 16 CPUs (AMD EPYC).

These are the levels in eV that VASP returned at those k-points, beginning with the nearest to either edge. V1 is the highest valence level and C1 the lowest conduction level.

| k | V2 | V1 | C1 | C2 | C3 |
| --- | --- | --- | --- | --- | --- |
| (0.5, 0.5, 0.5) | 1.6675 | 2.8313 | 6.7022 | 6.8566 | 7.1180 |
| (0.5, 0.333, 0.5) | 1.6701 | 2.8297 | 6.7049 | 6.8492 | 7.1156 |
| (0.5, 0.5, 0.333) | 1.6693 | 2.8272 | 6.7058 | 6.8557 | 7.1167 |
| (0.5, 0.333, −0.333) | 1.6728 | 2.8273 | 6.7082 | 6.8543 | 7.1126 |
| (0.5, 0.167, 0.5) | 1.6749 | 2.8265 | 6.7108 | 6.8346 | 7.1096 |
| (0.5, 0.333, 0.333) | 1.6711 | 2.8242 | 6.7083 | 6.8453 | 7.1160 |
| (0.5, 0, 0.5) | 1.6770 | 2.8248 | 6.7140 | 6.8273 | 7.1062 |
| (0.5, 0.167, −0.333) | 1.6776 | 2.8244 | 6.7131 | 6.8427 | 7.1076 |
| (0.333, 0.5, 0.5) | 1.6751 | 2.8229 | 6.7124 | 6.8600 | 7.1159 |
| (0.333, −0.333, 0.5) | 1.6798 | 2.8218 | 6.7156 | 6.8483 | 7.1110 |
| (0.5, 0, 0.333) | 1.6786 | 2.8213 | 6.7160 | 6.8323 | 7.1059 |
| (0.5, 0.167, 0.333) | 1.6756 | 2.8212 | 6.7135 | 6.8337 | 7.1104 |
| (0.333, 0.5, 0.333) | 1.6730 | 2.8198 | 6.7128 | 6.8649 | 7.1120 |
| (0.333, 0.333, 0.5) | 1.6732 | 2.8204 | 6.7145 | 6.8612 | 7.1183 |
| (0.5, 0.5, 0.167) | 1.6729 | 2.8191 | 6.7135 | 6.8533 | 7.1141 |
| (0.333, −0.333, 0.333) | 1.6788 | 2.8197 | 6.7159 | 6.8559 | 7.1068 |
| (0.5, 0.333, −0.167) | 1.6760 | 2.8194 | 6.7150 | 6.8554 | 7.1101 |
| (0.333, 0.333, 0.333) | 1.6706 | 2.8150 | 6.7145 | 6.8599 | 7.1170 |
| (0.333, 0.5, −0.333) | 1.6797 | 2.8184 | 6.7179 | 6.8551 | 7.1161 |
| (0.5, 0.333, 0.167) | 1.6744 | 2.8163 | 6.7153 | 6.8460 | 7.1139 |
| (0.333, −0.167, 0.5) | 1.6817 | 2.8181 | 6.7213 | 6.8379 | 7.1075 |
| (0.333, −0.333, −0.333) | 1.6830 | 2.8174 | 6.7197 | 6.8468 | 7.1117 |
| (0.5, 0.167, −0.167) | 1.6805 | 2.8171 | 6.7181 | 6.8503 | 7.1059 |
| (0.333, 0.167, 0.5) | 1.6761 | 2.8167 | 6.7197 | 6.8508 | 7.1154 |
| (0.333, 0.333, −0.333) | 1.6782 | 2.8167 | 6.7201 | 6.8599 | 7.1171 |
| (0.5, 0.5, 0) | 1.6746 | 2.8149 | 6.7176 | 6.8518 | 7.1129 |
| (0.333, 0, 0.5) | 1.6798 | 2.8155 | 6.7234 | 6.8391 | 7.1095 |
| (0.5, 0.167, 0.167) | 1.6785 | 2.8140 | 6.7186 | 6.8407 | 7.1092 |
| (0.5, 0.333, 0) | 1.6766 | 2.8139 | 6.7187 | 6.8509 | 7.1109 |
| (0.333, −0.167, 0.333) | 1.6816 | 2.8148 | 6.7212 | 6.8420 | 7.1054 |
| (0.333, 0.5, 0.167) | 1.6751 | 2.8120 | 6.7188 | 6.8649 | 7.1082 |
| (0.333, −0.167, −0.333) | 1.6842 | 2.8145 | 6.7239 | 6.8431 | 7.1076 |
| (0.5, 0, 0.167) | 1.6814 | 2.8144 | 6.7200 | 6.8428 | 7.1051 |
| (0.333, 0.167, 0.333) | 1.6739 | 2.8099 | 6.7196 | 6.8459 | 7.1157 |
| (0.333, 0.167, −0.333) | 1.6806 | 2.8138 | 6.7240 | 6.8565 | 7.1134 |
| (0.333, −0.333, 0.167) | 1.6807 | 2.8131 | 6.7203 | 6.8624 | 7.1028 |
| (0.333, 0.333, 0.167) | 1.6727 | 2.8057 | 6.7204 | 6.8568 | 7.1146 |
| (0.333, 0, −0.333) | 1.6832 | 2.8128 | 6.7260 | 6.8480 | 7.1085 |
| (0.5, 0.167, 0) | 1.6805 | 2.8119 | 6.7210 | 6.8492 | 7.1067 |
| (0.5, 0, 0) | 1.6822 | 2.8109 | 6.7220 | 6.8483 | 7.1044 |
| (0.333, 0.5, −0.167) | 1.6819 | 2.8107 | 6.7242 | 6.8546 | 7.1125 |
| (0.333, −0.333, −0.167) | 1.6847 | 2.8107 | 6.7242 | 6.8527 | 7.1079 |
| (0.333, 0, 0.333) | 1.6790 | 2.8099 | 6.7233 | 6.8369 | 7.1093 |
| (0.333, −0.167, 0.167) | 1.6837 | 2.8080 | 6.7238 | 6.8516 | 7.1030 |
| (0.333, 0.167, 0.167) | 1.6757 | 2.8002 | 6.7239 | 6.8461 | 7.1145 |
| (0.333, −0.333, 0) | 1.6834 | 2.8086 | 6.7245 | 6.8608 | 7.1032 |
| (0.333, 0.5, 0) | 1.6794 | 2.8074 | 6.7246 | 6.8594 | 7.1085 |
| (0.333, 0, 0.167) | 1.6811 | 2.8015 | 6.7258 | 6.8434 | 7.1083 |
| (0.333, −0.167, −0.167) | 1.6859 | 2.8077 | 6.7265 | 6.8529 | 7.1052 |
| (0.333, 0.333, −0.167) | 1.6803 | 2.8075 | 6.7263 | 6.8566 | 7.1148 |
| (0.333, −0.167, 0) | 1.6852 | 2.8044 | 6.7264 | 6.8573 | 7.1027 |
| (0.333, 0.333, 0) | 1.6773 | 2.8019 | 6.7266 | 6.8549 | 7.1137 |
| (0.167, 0.5, 0.5) | 1.6926 | 2.8062 | 6.7324 | 6.8644 | 7.1153 |
| (0.333, 0, 0) | 1.6834 | 2.7986 | 6.7284 | 6.8526 | 7.1072 |
| (0.333, 0.167, −0.167) | 1.6822 | 2.8042 | 6.7284 | 6.8569 | 7.1122 |
| (0.333, 0.167, 0) | 1.6795 | 2.7974 | 6.7285 | 6.8514 | 7.1130 |
| (0.333, 0, −0.167) | 1.6848 | 2.8044 | 6.7286 | 6.8550 | 7.1071 |
| (0.167, −0.333, 0.5) | 1.6947 | 2.8045 | 6.7352 | 6.8571 | 7.1130 |
| (0.167, 0.333, 0.333) | 1.6830 | 2.7986 | 6.7299 | 6.8769 | 7.1144 |
| (0.167, 0.5, 0.333) | 1.6881 | 2.8035 | 6.7304 | 6.8728 | 7.1093 |
| (0.167, 0.333, 0.5) | 1.6878 | 2.8030 | 6.7334 | 6.8717 | 7.1190 |
| (0.167, 0.5, −0.333) | 1.6959 | 2.8020 | 6.7364 | 6.8614 | 7.1147 |
| (0.167, 0.333, 0.167) | 1.6821 | 2.7893 | 6.7317 | 6.8760 | 7.1098 |
| (0.167, −0.333, 0.333) | 1.6924 | 2.8014 | 6.7341 | 6.8618 | 7.1085 |
| (0.167, 0.5, 0.167) | 1.6864 | 2.7966 | 6.7324 | 6.8787 | 7.1023 |
| (0.167, −0.333, −0.333) | 1.6960 | 2.8010 | 6.7363 | 6.8616 | 7.1112 |
| (0.167, 0.167, 0.333) | 1.6826 | 2.7915 | 6.7330 | 6.8698 | 7.1191 |
| (0.167, 0.167, 0.167) | 1.6825 | 2.7799 | 6.7331 | 6.8655 | 7.1165 |
| (0.167, −0.167, 0.5) | 1.6919 | 2.7998 | 6.7391 | 6.8572 | 7.1140 |
| (0.167, −0.333, 0.167) | 1.6909 | 2.7948 | 6.7343 | 6.8711 | 7.1020 |
| (0.167, 0.333, −0.333) | 1.6924 | 2.7982 | 6.7389 | 6.8653 | 7.1190 |
| (0.167, 0, 0.167) | 1.6868 | 2.7780 | 6.7354 | 6.8578 | 7.1150 |
| (0.167, 0.167, 0.5) | 1.6862 | 2.7981 | 6.7370 | 6.8718 | 7.1208 |
| (0.167, −0.333, 0) | 1.6914 | 2.7913 | 6.7355 | 6.8759 | 7.0998 |
| (0.167, −0.167, 0) | 1.6910 | 2.7822 | 6.7355 | 6.8694 | 7.1057 |
| (0, 0.5, 0.5) | 1.7024 | 2.7976 | 6.7425 | 6.8648 | 7.1172 |
| (0.167, −0.167, 0.167) | 1.6910 | 2.7858 | 6.7360 | 6.8607 | 7.1080 |
| (0.167, −0.333, −0.167) | 1.6943 | 2.7944 | 6.7364 | 6.8710 | 7.1046 |
| (0.167, 0.5, 0) | 1.6892 | 2.7924 | 6.7365 | 6.8757 | 7.1016 |
| (0.167, 0, 0) | 1.6882 | 2.7737 | 6.7367 | 6.8626 | 7.1135 |
| (0.167, −0.167, −0.167) | 1.6922 | 2.7874 | 6.7369 | 6.8720 | 7.1074 |
| (0.167, 0, 0.5) | 1.6882 | 2.7965 | 6.7400 | 6.8646 | 7.1180 |
| (0.167, 0, 0.333) | 1.6865 | 2.7894 | 6.7371 | 6.8587 | 7.1175 |
| (0.167, −0.167, −0.333) | 1.6930 | 2.7962 | 6.7388 | 6.8657 | 7.1116 |
| (0.167, 0.333, 0) | 1.6862 | 2.7844 | 6.7375 | 6.8693 | 7.1098 |
| (0.167, 0.167, 0) | 1.6856 | 2.7749 | 6.7376 | 6.8628 | 7.1159 |
| (0.167, −0.167, 0.333) | 1.6911 | 2.7945 | 6.7378 | 6.8548 | 7.1120 |
| (0, 0.167, 0.167) | 1.6916 | 2.7733 | 6.7384 | 6.8788 | 7.1135 |
| (0.167, 0.5, −0.167) | 1.6943 | 2.7951 | 6.7385 | 6.8669 | 7.1079 |
| (0, 0.333, 0.5) | 1.6997 | 2.7950 | 6.7437 | 6.8680 | 7.1186 |
| (0, 0, 0) | 1.6917 | 2.7609 | 6.7386 | 6.8681 | 7.1171 |
| (0, 0.333, 0.167) | 1.6933 | 2.7837 | 6.7388 | 6.8832 | 7.1057 |
| (0, 0.5, 0.333) | 1.7007 | 2.7945 | 6.7421 | 6.8695 | 7.1128 |
| (0, 0.167, 0) | 1.6924 | 2.7672 | 6.7392 | 6.8723 | 7.1127 |
| (0.167, 0, −0.167) | 1.6902 | 2.7808 | 6.7396 | 6.8688 | 7.1140 |
| (0.167, 0.167, −0.333) | 1.6900 | 2.7933 | 6.7413 | 6.8695 | 7.1200 |
| (0, 0.333, 0.333) | 1.6965 | 2.7916 | 6.7405 | 6.8769 | 7.1133 |
| (0, 0.333, 0) | 1.6937 | 2.7792 | 6.7406 | 6.8804 | 7.1037 |
| (0, 0, 0.167) | 1.6924 | 2.7675 | 6.7409 | 6.8705 | 7.1189 |
| (0.167, 0, −0.333) | 1.6905 | 2.7923 | 6.7412 | 6.8698 | 7.1161 |
| (0.167, 0.333, −0.167) | 1.6917 | 2.7889 | 6.7412 | 6.8638 | 7.1144 |
| (0, 0.5, 0) | 1.6942 | 2.7848 | 6.7413 | 6.8842 | 7.0990 |
| (0, 0.5, 0.167) | 1.6966 | 2.7880 | 6.7415 | 6.8792 | 7.1037 |
| (0.167, 0.167, −0.167) | 1.6897 | 2.7818 | 6.7419 | 6.8647 | 7.1178 |
| (0, 0.167, 0.333) | 1.6931 | 2.7845 | 6.7420 | 6.8799 | 7.1179 |
| (0, 0.333, −0.333) | 1.7006 | 2.7906 | 6.7454 | 6.8652 | 7.1166 |
| (0, 0.167, −0.167) | 1.6954 | 2.7724 | 6.7438 | 6.8669 | 7.1166 |
| (0, 0.333, −0.167) | 1.6977 | 2.7826 | 6.7439 | 6.8713 | 7.1092 |
| (0, 0.167, 0.5) | 1.6953 | 2.7895 | 6.7461 | 6.8745 | 7.1217 |
| (0, 0, 0.333) | 1.6933 | 2.7804 | 6.7453 | 6.8754 | 7.1221 |
| (0, 0, 0.5) | 1.6934 | 2.7867 | 6.7474 | 6.8779 | 7.1235 |
| (0, 0.167, −0.333) | 1.6966 | 2.7836 | 6.7471 | 6.8681 | 7.1212 |

BoltzTraP2 returned 2.8313 eV for the valence band's top and 6.7022 eV for the conduction band's bottom. Their difference is a gap of 3.871 eV, against 3.880 eV in the run that relaxed the cell, which had rVV10 and other settings. A semilocal gap is too narrow, and a hybrid functional widens it by mixing in exact exchange. In separate runs in our DFT code, the dielectric-dependent hybrid of r²SCAN made this state's gap 3.743 eV wider than r²SCAN did, so for transport the two sides were moved that much further apart. That matters only for carriers that heat excites across it, and leaves the masses as they are.

A series can swing between its points, so 24 further k-points beside the edges were calculated and kept out of the fit:

| k | V1 calculated | V1 fitted | C1 calculated | C1 fitted |
| --- | --- | --- | --- | --- |
| (−0.495, 0.155, 0.493) | 2.8262 | 2.8262 | 6.7112 | 6.7112 |
| (0.474, 0.158, −0.481) | 2.8261 | 2.8262 | 6.7113 | 6.7113 |
| (0.484, 0.199, 0.453) | 2.8259 | 2.8260 | 6.7099 | 6.7099 |
| (0.432, 0.226, −0.462) | 2.8259 | 2.8259 | 6.7106 | 6.7106 |
| (−0.495, 0.322, 0.326) | 2.8237 | 2.8236 | 6.7090 | 6.7090 |
| (0.474, 0.325, 0.352) | 2.8245 | 2.8245 | 6.7077 | 6.7077 |
| (0.484, 0.365, 0.286) | 2.8224 | 2.8223 | 6.7092 | 6.7092 |
| (0.432, 0.392, 0.371) | 2.8256 | 2.8255 | 6.7063 | 6.7063 |
| (−0.495, 0.322, 0.493) | 2.8294 | 2.8294 | 6.7053 | 6.7053 |
| (0.474, 0.325, −0.481) | 2.8293 | 2.8293 | 6.7055 | 6.7055 |
| (0.484, 0.365, 0.453) | 2.8293 | 2.8293 | 6.7043 | 6.7043 |
| (0.432, 0.392, −0.462) | 2.8288 | 2.8288 | 6.7056 | 6.7056 |
| (−0.495, 0.322, −0.341) | 2.8274 | 2.8275 | 6.7082 | 6.7082 |
| (0.474, 0.325, −0.315) | 2.8259 | 2.8259 | 6.7098 | 6.7098 |
| (0.484, 0.365, −0.38) | 2.8289 | 2.8289 | 6.7061 | 6.7061 |
| (0.432, 0.392, −0.295) | 2.8237 | 2.8237 | 6.7114 | 6.7114 |
| (−0.495, 0.488, 0.326) | 2.8267 | 2.8267 | 6.7062 | 6.7062 |
| (0.474, 0.491, 0.352) | 2.8278 | 2.8278 | 6.7050 | 6.7049 |
| (0.484, −0.468, 0.286) | 2.8254 | 2.8254 | 6.7078 | 6.7077 |
| (0.432, −0.441, 0.371) | 2.8280 | 2.8280 | 6.7057 | 6.7057 |
| (−0.495, 0.488, 0.493) | 2.8313 | 2.8313 | 6.7022 | 6.7022 |
| (0.474, 0.491, −0.481) | 2.8310 | 2.8310 | 6.7026 | 6.7026 |
| (0.484, −0.468, 0.453) | 2.8309 | 2.8309 | 6.7026 | 6.7026 |
| (0.432, −0.441, −0.462) | 2.8292 | 2.8292 | 6.7049 | 6.7050 |

Over all the bands, weighted by how near each level is to its edge, the root mean square miss is 0.0 meV. The series doesn't overshoot the calculated edges.

### Valleys and band edges

A valley is a minimum of a band's distance from the gap. Minima with a barrier of under 15 meV between them count as one valley, which is placed at a point of symmetry if it holds one, and its depth is that of its lowest point. These lie within 0.3 eV of their edge. Copies are those that symmetry makes, less any that are joined in that way, and more copies or bands hold more carriers at the same energy.

| Carriers | k | Depth (eV) | Copies | Bands |
| --- | --- | --- | --- | --- |
| holes | (0.5, 0.5, 0.5) | 0.000 | 1 | 1 |
| electrons | (0.5, 0.5, 0.5) | 0.000 | 1 | 1 |
| electrons | (0.5, 0, 0.5) | 0.125 | 1 | 1 |

The highest valence band is 0.07 eV wide among the calculated points, and the lowest conduction band 0.05 eV.

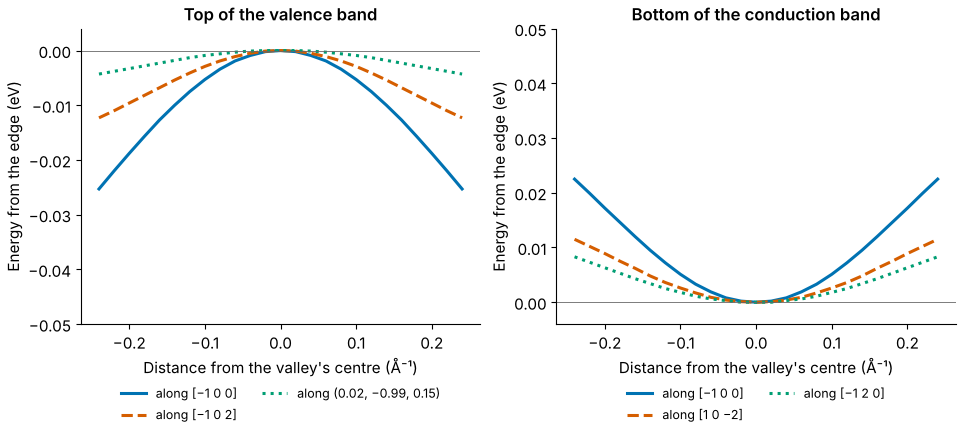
The interpolated bands of Al5N3P2O12 (S2) near each edge, in r²SCAN, along the three principal axes of that side's conductivity. Thick lines are the band at the edge, and thin ones any of the next three that come into view. The two panels have their own scales.

The band at the holes' edge, in eV from that edge, through k = (0.5, 0.5, 0.5):

| Distance (Å⁻¹) | Along [−1 0 0] | Along [−1 0 2] | Along (0.02, −0.99, 0.15) |
| --- | --- | --- | --- |
| −0.24 | −0.0253 | −0.0123 | −0.0043 |
| −0.22 | −0.0220 | −0.0110 | −0.0038 |
| −0.20 | −0.0188 | −0.0096 | −0.0033 |
| −0.18 | −0.0157 | −0.0082 | −0.0028 |
| −0.16 | −0.0127 | −0.0068 | −0.0023 |
| −0.14 | −0.0100 | −0.0054 | −0.0018 |
| −0.12 | −0.0075 | −0.0041 | −0.0013 |
| −0.10 | −0.0053 | −0.0029 | −0.0009 |
| −0.08 | −0.0034 | −0.0019 | −0.0006 |
| −0.06 | −0.0019 | −0.0011 | −0.0003 |
| −0.04 | −0.0009 | −0.0005 | −0.0001 |
| −0.02 | −0.0002 | −0.0001 | 0.0000 |
| 0.00 | 0.0000 | 0.0000 | 0.0000 |
| 0.02 | −0.0002 | −0.0001 | 0.0000 |
| 0.04 | −0.0009 | −0.0005 | −0.0001 |
| 0.06 | −0.0019 | −0.0011 | −0.0003 |
| 0.08 | −0.0034 | −0.0019 | −0.0006 |
| 0.10 | −0.0053 | −0.0029 | −0.0009 |
| 0.12 | −0.0075 | −0.0041 | −0.0013 |
| 0.14 | −0.0100 | −0.0054 | −0.0018 |
| 0.16 | −0.0127 | −0.0068 | −0.0023 |
| 0.18 | −0.0157 | −0.0082 | −0.0028 |
| 0.20 | −0.0188 | −0.0096 | −0.0033 |
| 0.22 | −0.0220 | −0.0110 | −0.0038 |
| 0.24 | −0.0253 | −0.0123 | −0.0043 |

Its rise is its mean move away from the gap at ±0.04 Å⁻¹, and a parabola has m/mₑ = 3.81 eV Å² × k² over that rise. These masses are the fitted series' at this one point, and the next section's average over all the warm carriers.

| Along | Rise (meV) | Mass (mₑ) |
| --- | --- | --- |
| [−1 0 0] | 0.90 | 6.8 |
| [−1 0 2] | 0.50 | 12 |
| (0.02, −0.99, 0.15) | 0.10 | flat |

The band at the electrons' edge, in eV from that edge, through k = (0.5, 0.5, 0.5):

| Distance (Å⁻¹) | Along [−1 0 0] | Along [1 0 −2] | Along [−1 2 0] |
| --- | --- | --- | --- |
| −0.24 | 0.0225 | 0.0115 | 0.0083 |
| −0.22 | 0.0199 | 0.0102 | 0.0073 |
| −0.20 | 0.0172 | 0.0089 | 0.0063 |
| −0.18 | 0.0146 | 0.0075 | 0.0053 |
| −0.16 | 0.0120 | 0.0062 | 0.0043 |
| −0.14 | 0.0095 | 0.0048 | 0.0034 |
| −0.12 | 0.0072 | 0.0036 | 0.0025 |
| −0.10 | 0.0051 | 0.0026 | 0.0018 |
| −0.08 | 0.0033 | 0.0017 | 0.0011 |
| −0.06 | 0.0019 | 0.0009 | 0.0006 |
| −0.04 | 0.0008 | 0.0004 | 0.0003 |
| −0.02 | 0.0002 | 0.0001 | 0.0000 |
| 0.00 | 0.0000 | 0.0000 | 0.0000 |
| 0.02 | 0.0002 | 0.0001 | 0.0000 |
| 0.04 | 0.0008 | 0.0004 | 0.0003 |
| 0.06 | 0.0019 | 0.0009 | 0.0006 |
| 0.08 | 0.0033 | 0.0017 | 0.0011 |
| 0.10 | 0.0051 | 0.0026 | 0.0018 |
| 0.12 | 0.0072 | 0.0036 | 0.0025 |
| 0.14 | 0.0095 | 0.0048 | 0.0034 |
| 0.16 | 0.0120 | 0.0062 | 0.0043 |
| 0.18 | 0.0146 | 0.0075 | 0.0053 |
| 0.20 | 0.0172 | 0.0089 | 0.0063 |
| 0.22 | 0.0199 | 0.0102 | 0.0073 |
| 0.24 | 0.0225 | 0.0115 | 0.0083 |

Its rises and masses are found in the same way.

| Along | Rise (meV) | Mass (mₑ) |
| --- | --- | --- |
| [−1 0 0] | 0.80 | 7.6 |
| [1 0 −2] | 0.40 | 15 |
| [−1 2 0] | 0.30 | 20 |

### Effective masses

The mass that counts for conduction averages over every valley and band that the carriers occupy. With one time τ between collisions, σ = ne²τ/m, so the calculated σ/τ and n give the tensor 1/m without any knowledge of τ.

For holes at 300 K, BoltzTraP2 returned these densities and conductivities, with σ/τ in 10¹⁶ S/(m s):

| Fermi level into the band (eV) | Holes per cm³ | xx | xy | xz | yy | yz | zz |
| --- | --- | --- | --- | --- | --- | --- | --- |
| −0.300 | 1.24×10¹⁶ | 0.0016 | 0.0001 | 0.0002 | 0.0002 | 0.0000 | 0.0005 |
| −0.280 | 2.68×10¹⁶ | 0.0036 | 0.0001 | 0.0003 | 0.0004 | 0.0001 | 0.0010 |
| −0.260 | 5.81×10¹⁶ | 0.0077 | 0.0002 | 0.0007 | 0.0009 | 0.0002 | 0.0022 |
| −0.240 | 1.26×10¹⁷ | 0.0167 | 0.0005 | 0.0016 | 0.0019 | 0.0005 | 0.0047 |
| −0.220 | 2.73×10¹⁷ | 0.0362 | 0.0011 | 0.0034 | 0.0042 | 0.0010 | 0.0103 |
| −0.200 | 5.92×10¹⁷ | 0.0784 | 0.0025 | 0.0073 | 0.0091 | 0.0021 | 0.0222 |
| −0.180 | 1.28×10¹⁸ | 0.1699 | 0.0054 | 0.0159 | 0.0196 | 0.0047 | 0.0482 |
| −0.160 | 2.78×10¹⁸ | 0.3679 | 0.0116 | 0.0344 | 0.0425 | 0.0101 | 0.1043 |
| −0.140 | 6.01×10¹⁸ | 0.7960 | 0.0251 | 0.0743 | 0.0920 | 0.0218 | 0.2255 |
| −0.120 | 1.30×10¹⁹ | 1.7180 | 0.0541 | 0.1604 | 0.1987 | 0.0470 | 0.4867 |
| −0.100 | 2.80×10¹⁹ | 3.6899 | 0.1159 | 0.3441 | 0.4273 | 0.1008 | 1.0445 |
| −0.080 | 6.01×10¹⁹ | 7.8421 | 0.2451 | 0.7297 | 0.9110 | 0.2135 | 2.2168 |

Between those rows, the 1.0×10¹⁷ holes per cm³ of a net doping of 10¹⁷ have this σ/τ, in the same unit:

```
    0.013253     0.000418     0.001238
    0.000418     0.001531     0.000363
    0.001238     0.000363     0.003756
```

Dividing by ne²/mₑ = 0.2818, also in that unit, gives 1/m in 1/mₑ:

```
    0.04703     0.00148     0.00439
    0.00148     0.00543     0.00129
    0.00439     0.00129     0.01333
```

Its principal masses are 21 along [1 0 0], over 30 along [−1 0 2] and over 30 along (−0.02, 0.99, −0.15). The conductivity mass of grains side by side is their harmonic mean, 45.6 mₑ, which says only that the band is flat and its carriers are localised. The Fermi level lies 0.246 eV from the edge, inside the gap, where one parabolic band of free electrons would hold 1.85×10¹⁵ per cm³. The density-of-states mass is therefore (1.00×10¹⁷/1.85×10¹⁵)^(2/3) = 14.3 mₑ.

With four different tenths of the k-points left out of the fit, though never the two at the edges, the conductivity mass is 45.62, 45.60, 45.60 and 45.63. Its largest change, 0.029 mₑ, is taken as the error from the sampling.

For electrons at 300 K, BoltzTraP2 returned these densities and conductivities, with σ/τ in 10¹⁶ S/(m s):

| Fermi level into the band (eV) | Electrons per cm³ | xx | xy | xz | yy | yz | zz |
| --- | --- | --- | --- | --- | --- | --- | --- |
| −0.300 | 1.29×10¹⁶ | 0.0011 | 0.0000 | 0.0000 | 0.0001 | 0.0000 | 0.0002 |
| −0.280 | 2.81×10¹⁶ | 0.0024 | 0.0001 | −0.0001 | 0.0002 | 0.0000 | 0.0004 |
| −0.260 | 6.08×10¹⁶ | 0.0053 | 0.0001 | −0.0001 | 0.0005 | 0.0000 | 0.0009 |
| −0.240 | 1.32×10¹⁷ | 0.0114 | 0.0002 | −0.0003 | 0.0011 | 0.0001 | 0.0019 |
| −0.220 | 2.86×10¹⁷ | 0.0247 | 0.0005 | −0.0007 | 0.0024 | 0.0001 | 0.0042 |
| −0.200 | 6.19×10¹⁷ | 0.0536 | 0.0011 | −0.0015 | 0.0052 | 0.0003 | 0.0091 |
| −0.180 | 1.34×10¹⁸ | 0.1162 | 0.0024 | −0.0032 | 0.0113 | 0.0006 | 0.0198 |
| −0.160 | 2.91×10¹⁸ | 0.2517 | 0.0052 | −0.0070 | 0.0245 | 0.0013 | 0.0429 |
| −0.140 | 6.30×10¹⁸ | 0.5443 | 0.0112 | −0.0152 | 0.0529 | 0.0027 | 0.0927 |
| −0.120 | 1.36×10¹⁹ | 1.1745 | 0.0242 | −0.0328 | 0.1140 | 0.0059 | 0.1998 |
| −0.100 | 2.94×10¹⁹ | 2.5209 | 0.0517 | −0.0705 | 0.2443 | 0.0125 | 0.4279 |
| −0.080 | 6.30×10¹⁹ | 5.3494 | 0.1091 | −0.1502 | 0.5164 | 0.0259 | 0.9046 |

Between those rows, the 1.0×10¹⁷ electrons per cm³ of a net doping of 10¹⁷ have this σ/τ, in the same unit:

```
    0.008660     0.000179    -0.000241
    0.000179     0.000842     0.000044
   -0.000241     0.000044     0.001475
```

Dividing by ne²/mₑ = 0.2818, also in that unit, gives 1/m in 1/mₑ:

```
    0.03073     0.00063    -0.00086
    0.00063     0.00299     0.00015
   -0.00086     0.00015     0.00523
```

Its principal masses are over 30 along [1 0 0], over 30 along [−1 0 2] and over 30 along [−1 2 0]. The conductivity mass of grains side by side is their harmonic mean, 77.0 mₑ, which says only that the band is flat and its carriers are localised. The Fermi level lies 0.247 eV from the edge, inside the gap, where one parabolic band of free electrons would hold 1.77×10¹⁵ per cm³. The density-of-states mass is therefore (1.00×10¹⁷/1.77×10¹⁵)^(2/3) = 14.7 mₑ.

With four different tenths of the k-points left out of the fit, though never the two at the edges, the conductivity mass is 77.25, 77.09, 77.04 and 77.11. Its largest change, 0.24 mₑ, is taken as the error from the sampling. BoltzTraP2's four fits and sums, for both carriers, took 13 s on 4 CPUs (AMD EPYC).

Hotter carriers reach further from the edge, where a band is no longer a parabola and other valleys begin:

| Carriers | T (K) | Lightest | Middle | Heaviest | Conductivity mass | Density-of-states mass |
| --- | --- | --- | --- | --- | --- | --- |
| holes | 300 | 21.0 | over 30 | over 30 | over 30 | 14.3 |
| holes | 600 | over 30 | over 30 | over 30 | over 30 | 9.64 |
| holes | 900 | over 30 | over 30 | over 30 | over 30 | 7.19 |
| electrons | 300 | over 30 | over 30 | over 30 | over 30 | 14.7 |
| electrons | 600 | over 30 | over 30 | over 30 | over 30 | 10.4 |
| electrons | 900 | over 30 | over 30 | over 30 | over 30 | 8.24 |

### The undoped crystal

A band holds carriers as N = 2(m kT/2πħ²)^(3/2) levels at its edge would, with m the density-of-states mass above. Heat then excites nᵢ = √(N_c N_v) exp(−E_g/2kT) of each kind. The gap is 3.871 + 3.743 = 7.614 eV, with the correction from the dielectric-dependent hybrid of r²SCAN, and is kept at its value for atoms at rest. Hybrids differ in how much exact exchange they mix in, and so in the gap. In the calculation of this polymorph's optics, HSE06 widens it by 5.180 − 3.878 = 1.302 eV. That would multiply nᵢ at 300 K by exp((3.743 − 1.302) eV/2kT), which is about 3.2×10²⁰, and shows how uncertain nᵢ is.

| T (K) | N_c (per cm³) | N_v (per cm³) | E_g/2kT | nᵢ (per cm³) | Fermi level above the valence top (eV) |
| --- | --- | --- | --- | --- | --- |
| 300 | 1.42×10²¹ | 1.36×10²¹ | 147.26 | 1.54×10⁻⁴³ | 3.806 |
| 600 | 2.38×10²¹ | 2.13×10²¹ | 73.63 | 2.37×10⁻¹¹ | 3.804 |
| 900 | 3.08×10²¹ | 2.51×10²¹ | 49.09 | 1.34 | 3.799 |

### Limits

A mass's error bar is its largest change when a tenth of the k-points is left out of the fit. That covers the sampling alone, and not the functional or the model. No Boltzmann mobility is given for holes. The holes' conductivity mass is over 3 electron masses, so they would go only about an atomic spacing between collisions, and band transport doesn't describe them. No Boltzmann mobility is given for electrons. The electrons' conductivity mass is over 3 electron masses, so they would go only about an atomic spacing between collisions, and band transport doesn't describe them. Whether the crystal can be doped is a question for its defects.
